# Simulated properties of SrCuHg3Au2I12, polymorph S34

The nominal charges in SrCuHg3Au2I12 are Sr +2, Cu +2, Hg +2, Au +1 and I -1. A structure search gave the polymorphs and their orderings their names. “The learned potential” is the interatomic potential of that search. These logs supplement a report on the compound, whose other calculations supply the inputs that aren't derived here.

S34, an ordered state, as relaxed in r²SCAN+rVV10 with no U, in fractional coordinates:
P1; a 4.417, b 16.479, c 21.001, α 104.0, β 93.6, γ 92.2
Sr 0.292 0.558 0.326
Sr 0.862 0.759 0.518
Cu 0.385 0.008 0.177
Cu 0.927 0.140 0.513
Hg 0.753 0.809 0.055
Hg 0.376 0.201 0.842
Hg 0.539 0.337 0.625
Hg 0.761 0.151 0.022
Hg 0.262 0.631 0.890
Hg 0.788 0.489 0.152
Au 0.658 0.074 0.346
Au 0.612 0.785 0.694
Au 0.143 0.904 0.687
Au 0.255 0.510 0.765
I 0.904 0.996 0.433
I 0.364 0.924 0.580
I 0.369 0.056 0.930
I 0.864 0.988 0.105
I 0.233 0.741 0.111
I 0.762 0.297 0.935
I 0.776 0.648 0.242
I 0.559 0.379 0.766
I 0.334 0.761 0.403
I 0.450 0.164 0.585
I 0.451 0.927 0.267
I 0.953 0.135 0.747
I 0.825 0.552 0.439
I 0.027 0.419 0.582
I 0.763 0.565 0.947
I 0.250 0.465 0.066
I 0.194 0.232 0.111
I 0.453 0.805 0.932
I 0.423 0.152 0.259
I 0.884 0.895 0.794
I 0.863 0.223 0.425
I 0.383 0.665 0.597
I 0.750 0.400 0.251
I 0.970 0.643 0.764
Sr has 7 I at 3.25–3.60 Å; Cu has 4 I at 2.56–2.67 Å; Hg has 2 or 4 I at 2.65–2.95 Å; Au has 2 or 4 I at 2.58–2.69 Å.
By those neighbours, the Sr polyhedra share edges and faces with one another and form chains; the Cu polyhedra share corners with one another and form chains; the Hg polyhedra share corners with one another and form isolated groups and chains; the Au polyhedra share corners with one another and form isolated groups. All the bonds between cations and anions together form isolated groups, chains and sheets.

A calculation below may use another cell or other axes, or relax the structure again.

## Thermal expansion and heat capacity of polymorph S34

The phonons here are calculated in the learned interatomic potential that was used for the structure search.

A harmonic crystal doesn't expand. A real one does because its frequencies change with strain, so that straining it can lower the phonons' free energy at the cost of some elastic energy. Two routes are taken. The first expands to first order about the static structure, which gives every direction. The second finds the least of the free energy over several volumes, which also gives the bulk modulus against temperature, but it keeps the static shape of the cell at each volume. Neither includes the change of frequency that the phonons' own amplitudes bring.

### Polymorph S34

The structure (P1, 38 atoms) was taken from DFT and relaxed again in the learned potential, since phonons need a structure at rest in the forces that are used. Its volume went from 38.898 to 37.665 Å³ per atom, a change of −3.2%, and the furthest that an atom moved within the cell was 0.177 Å. The conventional cell is then a = 4.330, b = 16.250 and c = 20.999 Å, with α = 103.6°, β = 93.4° and γ = 92.2°.

The force constants come from moving each of the 38 atoms of the primitive cell by ±0.02 Å along three axes, in a supercell of 190 atoms whose shortest repeat is 18.7 Å. On a mesh of 20×6×4 wave vectors, which avoids Γ, the frequencies reach 6.22 THz and average 2.41 THz. The lowest is 0.05 THz, so none is imaginary.

The mesh's modes are spread as follows, per atom of the crystal. Each mode is divided among the elements by their shares of its kinetic energy.

| Frequency (THz) | All | Cu | Sr | I | Au | Hg |
| --- | --- | --- | --- | --- | --- | --- |
| 0.00 to 0.21 | 0.0070 | 0.0002 | 0.0002 | 0.0039 | 0.0010 | 0.0018 |
| 0.21 to 0.41 | 0.0478 | 0.0012 | 0.0010 | 0.0240 | 0.0066 | 0.0149 |
| 0.41 to 0.62 | 0.1698 | 0.0031 | 0.0016 | 0.0704 | 0.0216 | 0.0732 |
| 0.62 to 0.83 | 0.2304 | 0.0049 | 0.0028 | 0.1013 | 0.0333 | 0.0880 |
| 0.83 to 1.04 | 0.2021 | 0.0056 | 0.0041 | 0.1049 | 0.0379 | 0.0496 |
| 1.04 to 1.24 | 0.2617 | 0.0084 | 0.0058 | 0.1665 | 0.0338 | 0.0472 |
| 1.24 to 1.45 | 0.2282 | 0.0073 | 0.0109 | 0.1442 | 0.0334 | 0.0324 |
| 1.45 to 1.66 | 0.1973 | 0.0070 | 0.0049 | 0.1472 | 0.0181 | 0.0200 |
| 1.66 to 1.87 | 0.1316 | 0.0062 | 0.0055 | 0.1011 | 0.0082 | 0.0106 |
| 1.87 to 2.07 | 0.1463 | 0.0061 | 0.0035 | 0.1095 | 0.0250 | 0.0021 |
| 2.07 to 2.28 | 0.1243 | 0.0115 | 0.0029 | 0.0966 | 0.0114 | 0.0019 |
| 2.28 to 2.49 | 0.0617 | 0.0003 | 0.0026 | 0.0485 | 0.0095 | 0.0008 |
| 2.49 to 2.70 | 0.0397 | 0.0001 | 0.0018 | 0.0354 | 0.0003 | 0.0021 |
| 2.70 to 2.90 | 0.0284 | 0.0002 | 0.0002 | 0.0213 | 0.0007 | 0.0060 |
| 2.90 to 3.11 | 0.0436 | 0.0039 | 0.0061 | 0.0312 | 0.0004 | 0.0020 |
| 3.11 to 3.32 | 0.0939 | 0.0034 | 0.0199 | 0.0630 | 0.0003 | 0.0072 |
| 3.32 to 3.53 | 0.1204 | 0.0149 | 0.0070 | 0.0861 | 0.0002 | 0.0121 |
| 3.53 to 3.73 | 0.1616 | 0.0157 | 0.0231 | 0.1029 | 0.0002 | 0.0197 |
| 3.73 to 3.94 | 0.1318 | 0.0120 | 0.0139 | 0.0885 | 0.0010 | 0.0164 |
| 3.94 to 4.15 | 0.0910 | 0.0121 | 0.0106 | 0.0602 | 0.0007 | 0.0074 |
| 4.15 to 4.35 | 0.1236 | 0.0066 | 0.0150 | 0.0929 | 0.0002 | 0.0089 |
| 4.35 to 4.56 | 0.0762 | 0.0100 | 0.0110 | 0.0364 | 0.0004 | 0.0184 |
| 4.56 to 4.77 | 0.0974 | 0.0168 | 0.0032 | 0.0740 | 0.0006 | 0.0027 |
| 5.60 to 5.81 | 0.0526 | 0.0002 | 0.0002 | 0.0235 | 0.0287 | 0.0000 |
| 5.81 to 6.01 | 0.0421 | 0.0001 | 0.0000 | 0.0185 | 0.0151 | 0.0085 |
| 6.01 to 6.22 | 0.0895 | 0.0000 | 0.0000 | 0.0427 | 0.0272 | 0.0195 |

#### Heat capacity and entropy

With x = hν/kT, a mode adds k·x²eˣ/(eˣ − 1)² to the heat capacity, k[x/(eˣ − 1) − ln(1 − e⁻ˣ)] to the entropy, and hν/2 + kT ln(1 − e⁻ˣ) to the free energy. These are averaged over the mesh, and given per atom. The mean square frequency is 8.26 THz², which corresponds to a Debye temperature of (h/k)·√(5⟨ν²⟩/3) = 178 K.

| T (K) | Free energy (meV) | Energy (meV) | Entropy (k) | Cv (k) | Cv (J/(g K)) |
| --- | --- | --- | --- | --- | --- |
| 0 | 14.93 | 14.93 | 0.0000 | 0.0000 | 0.0000 |
| 30 | 13.89 | 16.59 | 1.0456 | 1.3780 | 0.0815 |
| 40 | 12.79 | 17.93 | 1.4899 | 1.7130 | 0.1014 |
| 50 | 11.33 | 19.52 | 1.9014 | 1.9730 | 0.1167 |
| 75 | 6.24 | 24.27 | 2.7894 | 2.3900 | 0.1414 |
| 100 | −0.57 | 29.68 | 3.5102 | 2.6095 | 0.1544 |
| 125 | −8.80 | 35.44 | 4.1070 | 2.7327 | 0.1617 |
| 150 | −18.20 | 41.42 | 4.6123 | 2.8069 | 0.1661 |
| 200 | −39.92 | 53.71 | 5.4322 | 2.8867 | 0.1708 |
| 250 | −64.77 | 66.24 | 6.0810 | 2.9259 | 0.1731 |
| 300 | −92.16 | 78.89 | 6.6166 | 2.9478 | 0.1744 |
| 350 | −121.67 | 91.63 | 7.0721 | 2.9612 | 0.1752 |
| 400 | −153.02 | 104.41 | 7.4681 | 2.9700 | 0.1757 |
| 450 | −185.96 | 117.22 | 7.8183 | 2.9761 | 0.1761 |
| 500 | −220.34 | 130.05 | 8.1321 | 2.9805 | 0.1764 |
| 600 | −292.83 | 155.76 | 8.6761 | 2.9862 | 0.1767 |
| 700 | −369.63 | 181.51 | 9.1367 | 2.9897 | 0.1769 |
| 800 | −450.12 | 207.28 | 9.5360 | 2.9919 | 0.1770 |
| 900 | −533.84 | 233.07 | 9.8885 | 2.9935 | 0.1771 |
| 1000 | −620.44 | 258.87 | 10.2040 | 2.9946 | 0.1772 |

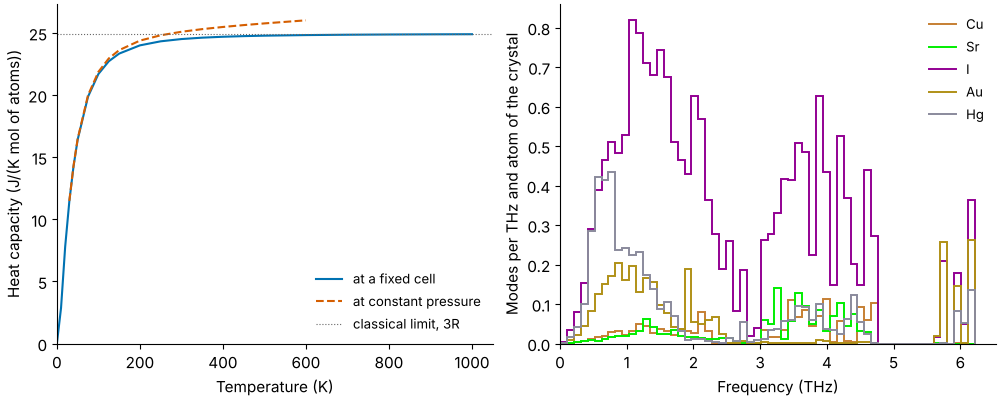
The lattice's heat capacity in S34 (left), and the density of the phonons from which it comes, divided among the elements by their shares of each mode's kinetic energy (right). The curve at constant pressure ends before the strain from warming passes 1.7% in the mean or 3% in one direction.

#### Stiffness

The cell was strained by ±0.6% in each of the six Voigt directions, with shears as engineering strains, and its atoms were relaxed each time. x, y and z are the Cartesian axes in which the conventional cell's unit vectors are a = (1.000, −0.001, 0.001), b = (−0.038, 0.999, 0.000), c = (−0.061, −0.238, 0.969). Stresses are in GPa, and positive in tension.

| Strain | xx | yy | zz | yz | xz | xy | Energy (meV/atom) | Largest shift (Å) |
| --- | --- | --- | --- | --- | --- | --- | --- | --- |
| +xx | 0.173 | 0.032 | 0.047 | −0.003 | 0.010 | 0.000 | 0.124 | 0.030 |
| −xx | −0.181 | −0.033 | −0.050 | 0.003 | −0.010 | 0.001 | 0.126 | 0.031 |
| +yy | 0.031 | 0.093 | 0.050 | 0.000 | 0.002 | 0.004 | 0.068 | 0.024 |
| −yy | −0.034 | −0.101 | −0.054 | 0.000 | −0.002 | −0.005 | 0.072 | 0.026 |
| +zz | 0.047 | 0.051 | 0.112 | 0.005 | 0.017 | −0.004 | 0.081 | 0.049 |
| −zz | −0.051 | −0.055 | −0.119 | −0.005 | −0.020 | 0.005 | 0.083 | 0.048 |
| +yz | −0.003 | −0.001 | 0.003 | 0.029 | −0.001 | 0.004 | 0.022 | 0.018 |
| −yz | 0.002 | 0.000 | −0.006 | −0.028 | 0.001 | −0.004 | 0.020 | 0.018 |
| +xz | 0.010 | 0.002 | 0.018 | −0.001 | 0.039 | 0.003 | 0.029 | 0.033 |
| −xz | −0.010 | −0.002 | −0.020 | 0.001 | −0.040 | −0.003 | 0.028 | 0.033 |
| +xy | 0.000 | 0.005 | −0.005 | 0.004 | 0.003 | 0.011 | 0.010 | 0.020 |
| −xy | 0.000 | −0.005 | 0.003 | −0.004 | −0.003 | −0.011 | 0.009 | 0.022 |

Each column of the stiffness is the difference between two such stresses over 0.012. So C₁₁ = (0.173 − (−0.181))/0.012 = 29.5 GPa. Making the matrix symmetric and giving it the relaxed structure's symmetry changes no entry by more than 0.1 GPa.

| C (GPa) | xx | yy | zz | yz | xz | xy |
| --- | --- | --- | --- | --- | --- | --- |
| xx | 29.5 | 5.4 | 8.1 | −0.4 | 1.7 | −0.1 |
| yy | 5.4 | 16.2 | 8.7 | 0.0 | 0.3 | 0.8 |
| zz | 8.1 | 8.7 | 19.2 | 0.8 | 3.1 | −0.7 |
| yz | −0.4 | 0.0 | 0.8 | 4.7 | −0.1 | 0.7 |
| xz | 1.7 | 0.3 | 3.1 | −0.1 | 6.6 | 0.5 |
| xy | −0.1 | 0.8 | −0.7 | 0.7 | 0.5 | 1.9 |

Its least eigenvalue is 1.4 GPa, so it resists every strain. Its inverse is the compliance S, and one over the sum of S's upper left nine entries is the static bulk modulus under even pressure, 11.3 GPa.

#### Grüneisen parameters

The force constants were calculated again in each of the twelve strained cells. A mode with eigenvector e and angular frequency ω then has γᵢ = −⟨e|∂D/∂εᵢ|e⟩/(2ω²) = −∂ln ω/∂εᵢ, where D is the dynamical matrix, and its volume parameter is the mean of γ along x, y and z. The optical modes at Γ are these. Modes within 0.005 THz share their mean. No separate long-range electric term is added to the phonons, so the splitting of longitudinal from transverse optical modes is missing at Γ and rough near it.

| Mode | THz | Mostly | γ xx | γ yy | γ zz | γ volume |
| --- | --- | --- | --- | --- | --- | --- |
| 4 | 0.24 | I 59% | 0.53 | −1.77 | 5.90 | 1.55 |
| 5 | 0.32 | I 47% | −0.11 | −0.01 | 2.87 | 0.92 |
| 6 | 0.36 | I 51% | −0.52 | 1.76 | 3.06 | 1.43 |
| 7 | 0.38 | I 49% | 0.40 | 0.07 | 3.94 | 1.47 |
| 8 | 0.39 | I 46% | 0.40 | 0.07 | 3.94 | 1.47 |
| 9 | 0.43 | Hg 68% | −1.27 | 0.52 | 0.91 | 0.05 |
| 10 | 0.44 | Hg 43% | 0.49 | 2.00 | 1.57 | 1.35 |
| 11 | 0.45 | I 47% | −0.04 | 0.98 | 2.35 | 1.10 |
| 12 | 0.47 | I 52% | 1.64 | 3.42 | 3.00 | 2.69 |
| 13 | 0.49 | Hg 44% | −0.36 | 0.82 | 1.52 | 0.66 |
| 14 | 0.54 | Hg 55% | −0.91 | 0.34 | 2.01 | 0.48 |
| 15 | 0.56 | I 50% | 0.69 | 2.20 | 3.70 | 2.20 |
| 16 | 0.60 | I 60% | 0.21 | 1.15 | 2.38 | 1.25 |
| 17 | 0.62 | I 54% | −0.14 | 1.80 | 3.60 | 1.75 |
| 18 | 0.63 | I 60% | 0.27 | 2.64 | 1.72 | 1.54 |
| 19 | 0.65 | I 65% | 0.37 | 1.89 | 2.69 | 1.65 |
| 20 | 0.68 | I 54% | 0.23 | 0.51 | 1.14 | 0.62 |
| 21 | 0.70 | I 52% | 0.72 | 1.48 | 3.60 | 1.93 |
| 22 | 0.74 | I 60% | 0.51 | 1.13 | 2.09 | 1.24 |
| 23 | 0.75 | I 51% | 0.19 | 2.65 | 2.12 | 1.65 |
| 24 | 0.77 | I 45% | 1.15 | 3.43 | 2.46 | 2.35 |
| 25 | 0.79 | I 57% | 0.30 | 1.11 | 1.65 | 1.02 |
| 26 | 0.85 | I 54% | 0.90 | 2.70 | 1.62 | 1.74 |
| 27 | 0.86 | I 59% | 1.35 | 2.59 | 2.93 | 2.29 |
| 28 | 0.88 | I 53% | 1.45 | 2.29 | 2.14 | 1.96 |
| 29 | 0.89 | I 49% | 1.16 | 1.92 | 2.47 | 1.85 |
| 30 | 0.92 | I 49% | 1.41 | 2.94 | 2.61 | 2.32 |
| 31 | 0.96 | I 57% | 1.69 | 2.57 | 3.20 | 2.49 |
| 32 | 1.01 | I 62% | 1.15 | 2.16 | 1.82 | 1.71 |
| 33 | 1.04 | I 82% | 0.30 | 1.40 | 2.35 | 1.35 |
| 34 | 1.07 | I 74% | −0.13 | 1.54 | 1.49 | 0.97 |
| 35 | 1.09 | I 78% | 0.12 | 1.60 | 2.70 | 1.48 |
| 36 | 1.13 | I 65% | −0.65 | 0.65 | 1.51 | 0.51 |
| 37 | 1.14 | I 80% | 0.22 | 2.12 | 2.22 | 1.52 |
| 38 | 1.17 | I 63% | 0.38 | 2.16 | 1.29 | 1.28 |
| 39 | 1.18 | I 58% | −0.14 | 1.07 | 1.46 | 0.80 |
| 40 | 1.22 | I 54% | 0.52 | 1.46 | 1.27 | 1.08 |
| 41 | 1.22 | I 76% | 0.93 | 1.77 | 1.26 | 1.32 |
| 42 | 1.25 | I 69% | 0.40 | 1.20 | 0.84 | 0.81 |
| 43 | 1.28 | I 69% | −0.14 | 1.39 | 0.66 | 0.64 |
| 44 | 1.30 | I 58% | 0.59 | 1.42 | 1.08 | 1.03 |
| 45 | 1.32 | I 79% | 1.15 | 1.53 | 1.40 | 1.36 |
| 46 | 1.35 | I 72% | 0.70 | 1.42 | 1.30 | 1.14 |
| 47 | 1.39 | I 70% | 0.82 | 1.28 | 0.72 | 0.94 |
| 48 | 1.41 | I 68% | −0.08 | 1.03 | 0.13 | 0.36 |
| 49 | 1.42 | I 76% | −0.25 | 1.49 | −0.11 | 0.37 |
| 50 | 1.44 | I 66% | 1.11 | 1.44 | 1.03 | 1.19 |
| 51 | 1.45 | I 77% | 0.55 | 1.90 | 1.15 | 1.20 |
| 52 | 1.51 | I 71% | 0.06 | 1.80 | 1.32 | 1.06 |
| 53 | 1.52 | I 89% | 2.06 | 3.04 | 2.94 | 2.68 |
| 54 | 1.59 | I 64% | 1.23 | 2.58 | 2.42 | 2.08 |
| 55 | 1.65 | I 69% | 0.91 | 1.61 | 1.52 | 1.35 |
| 56 | 1.68 | I 75% | 1.08 | 2.41 | 1.65 | 1.71 |
| 57 | 1.70 | I 66% | 2.42 | 3.35 | 2.60 | 2.79 |
| 58 | 1.72 | I 80% | 0.88 | 2.14 | 1.40 | 1.47 |
| 59 | 1.79 | I 69% | 0.19 | 0.68 | 0.44 | 0.44 |
| 60 | 1.83 | I 93% | 1.04 | 0.40 | 1.57 | 1.00 |
| 61 | 1.92 | Au 67% | 1.21 | 1.16 | 1.13 | 1.17 |
| 62 | 1.98 | I 79% | 0.70 | 0.53 | 1.14 | 0.79 |
| 63 | 1.99 | I 67% | 0.56 | 0.58 | 1.24 | 0.80 |
| 64 | 2.04 | I 93% | 0.47 | 0.91 | 0.40 | 0.59 |
| 65 | 2.10 | I 97% | 2.07 | 2.94 | 2.15 | 2.39 |
| 66 | 2.16 | I 49% | 0.08 | 0.17 | 0.27 | 0.17 |
| 67 | 2.22 | I 89% | 0.71 | 0.91 | 0.66 | 0.76 |
| 68 | 2.26 | Au 53% | −0.04 | 0.12 | 0.19 | 0.09 |
| 69 | 2.51 | I 77% | 0.83 | 0.99 | −0.23 | 0.53 |
| 70 | 2.59 | I 91% | 0.99 | 0.69 | 0.45 | 0.71 |
| 71 | 2.67 | I 89% | 1.13 | 1.04 | 0.55 | 0.91 |
| 72 | 2.69 | I 82% | 0.74 | 1.19 | 0.21 | 0.71 |
| 73 | 2.97 | I 72% | 0.22 | 1.00 | 0.21 | 0.48 |
| 74 | 3.04 | I 79% | 1.25 | 0.27 | 0.86 | 0.79 |
| 75 | 3.08 | I 84% | 1.12 | 0.50 | 0.92 | 0.85 |
| 76 | 3.19 | I 87% | 0.80 | 0.55 | 0.41 | 0.59 |
| 77 | 3.22 | I 51% | 1.01 | 0.67 | 1.10 | 0.93 |
| 78 | 3.29 | I 49% | 0.92 | 0.58 | 1.10 | 0.87 |
| 79 | 3.33 | I 58% | 0.77 | 0.49 | 1.25 | 0.84 |
| 80 | 3.42 | I 59% | 1.17 | 0.22 | 0.91 | 0.77 |
| 81 | 3.43 | I 69% | 0.87 | 0.37 | 0.86 | 0.70 |
| 82 | 3.44 | I 63% | 0.97 | 0.45 | 0.89 | 0.77 |
| 83 | 3.47 | I 72% | 0.98 | 0.25 | 0.84 | 0.69 |
| 84 | 3.53 | I 78% | 1.03 | 0.43 | 0.75 | 0.73 |
| 85 | 3.55 | I 79% | 0.93 | 0.51 | 0.89 | 0.78 |
| 86 | 3.60 | I 61% | 0.91 | 0.42 | 1.06 | 0.80 |
| 87 | 3.63 | I 61% | 0.90 | 0.70 | 0.41 | 0.67 |
| 88 | 3.70 | Sr 58% | 0.75 | 0.77 | −0.01 | 0.51 |
| 89 | 3.72 | I 62% | 0.89 | 0.33 | 0.60 | 0.61 |
| 90 | 3.83 | I 54% | 1.03 | 0.64 | 0.45 | 0.71 |
| 91 | 3.84 | I 85% | −0.05 | −0.03 | 0.83 | 0.25 |
| 92 | 3.88 | I 55% | 0.96 | 0.65 | 1.00 | 0.87 |
| 93 | 3.92 | I 65% | 0.75 | 0.47 | 0.55 | 0.59 |
| 94 | 3.93 | I 82% | 0.30 | 0.18 | 0.23 | 0.24 |
| 95 | 3.97 | I 62% | 0.83 | 0.60 | 1.00 | 0.81 |
| 96 | 4.15 | I 98% | −0.39 | −0.47 | 0.10 | −0.25 |
| 97 | 4.19 | Sr 53% | 1.20 | 0.22 | 0.43 | 0.61 |
| 98 | 4.22 | I 69% | 0.51 | 0.24 | 0.48 | 0.41 |
| 99 | 4.25 | I 97% | −0.39 | −0.28 | 0.04 | −0.21 |
| 100 | 4.28 | I 44% | 0.98 | 0.29 | 0.50 | 0.59 |
| 101 | 4.36 | I 52% | 0.72 | 0.35 | 0.62 | 0.56 |
| 102 | 4.39 | I 64% | 0.66 | 0.69 | 0.65 | 0.66 |
| 103 | 4.51 | I 47% | 1.07 | 0.23 | 0.49 | 0.60 |
| 104 | 4.56 | Cu 61% | 0.82 | 0.26 | 0.34 | 0.47 |
| 105 | 4.60 | I 94% | 0.24 | 0.33 | 0.02 | 0.20 |
| 106 | 4.70 | I 97% | 0.15 | 0.10 | 0.47 | 0.24 |
| 107 | 4.74 | I 58% | 0.65 | 0.26 | 0.43 | 0.44 |
| 108 | 5.70 | Au 51% | 0.01 | −0.09 | 0.48 | 0.13 |
| 109 | 5.79 | Au 58% | −0.01 | −0.07 | 0.13 | 0.02 |
| 110 | 5.95 | I 43% | −0.20 | −0.21 | 0.00 | −0.14 |
| 111 | 5.99 | I 45% | −0.54 | −0.57 | −0.16 | −0.42 |
| 112 | 6.14 | I 46% | −0.39 | −0.11 | −0.25 | −0.25 |
| 113 | 6.15 | I 47% | −0.39 | −0.11 | −0.24 | −0.25 |
| 114 | 6.22 | Au 50% | 0.08 | −0.02 | 0.40 | 0.16 |

Over the whole mesh, with the branches numbered by frequency at each wave vector:

| Branch | Range (THz) | Mean γ | Its standard deviation | Heat capacity at 300 K (k) | Mostly |
| --- | --- | --- | --- | --- | --- |
| 1 | 0.05 to 0.51 | 1.19 | 0.88 | 0.983 | I 47% |
| 2 | 0.09 to 0.54 | 0.52 | 1.30 | 0.991 | I 44% |
| 3 | 0.13 to 0.59 | 1.22 | 0.75 | 1.000 | I 47% |
| 4 | 0.26 to 0.62 | 0.85 | 0.94 | 0.999 | Hg 45% |
| 5 | 0.29 to 0.63 | 0.55 | 1.01 | 0.999 | Hg 49% |
| 6 | 0.32 to 0.68 | 1.06 | 0.70 | 0.999 | Hg 42% |
| 7 | 0.36 to 0.71 | 1.15 | 0.53 | 0.999 | Hg 43% |
| 8 | 0.37 to 0.73 | 1.17 | 0.47 | 0.999 | Hg 42% |
| 9 | 0.40 to 0.75 | 1.08 | 0.40 | 0.999 | Hg 41% |
| 10 | 0.43 to 0.76 | 1.07 | 0.44 | 0.999 | Hg 43% |
| 11 | 0.45 to 0.80 | 1.08 | 0.38 | 0.999 | I 41% |
| 12 | 0.47 to 0.82 | 1.23 | 0.39 | 0.999 | I 41% |
| 13 | 0.50 to 0.84 | 1.18 | 0.36 | 0.999 | I 41% |
| 14 | 0.53 to 0.86 | 1.01 | 0.39 | 0.999 | I 42% |
| 15 | 0.55 to 0.91 | 1.03 | 0.43 | 0.999 | I 46% |
| 16 | 0.59 to 0.96 | 1.34 | 0.41 | 0.999 | I 46% |
| 17 | 0.61 to 0.99 | 1.32 | 0.38 | 0.999 | I 48% |
| 18 | 0.63 to 1.00 | 1.27 | 0.45 | 0.998 | I 54% |
| 19 | 0.64 to 1.03 | 1.36 | 0.46 | 0.998 | I 51% |
| 20 | 0.67 to 1.05 | 1.42 | 0.40 | 0.998 | I 56% |
| 21 | 0.69 to 1.07 | 1.42 | 0.34 | 0.998 | I 57% |
| 22 | 0.71 to 1.09 | 1.34 | 0.43 | 0.998 | I 53% |
| 23 | 0.73 to 1.12 | 1.40 | 0.42 | 0.998 | I 53% |
| 24 | 0.75 to 1.13 | 1.27 | 0.35 | 0.998 | I 57% |
| 25 | 0.78 to 1.16 | 1.33 | 0.33 | 0.998 | I 59% |
| 26 | 0.81 to 1.17 | 1.46 | 0.35 | 0.998 | I 58% |
| 27 | 0.84 to 1.18 | 1.47 | 0.32 | 0.998 | I 59% |
| 28 | 0.87 to 1.19 | 1.44 | 0.27 | 0.998 | I 58% |
| 29 | 0.89 to 1.21 | 1.36 | 0.29 | 0.997 | I 61% |
| 30 | 0.91 to 1.25 | 1.35 | 0.28 | 0.997 | I 62% |
| 31 | 0.95 to 1.26 | 1.39 | 0.40 | 0.997 | I 62% |
| 32 | 0.99 to 1.29 | 1.32 | 0.26 | 0.997 | I 64% |
| 33 | 1.04 to 1.31 | 1.28 | 0.31 | 0.997 | I 61% |
| 34 | 1.07 to 1.33 | 1.15 | 0.14 | 0.997 | I 67% |
| 35 | 1.09 to 1.36 | 1.15 | 0.17 | 0.997 | I 62% |
| 36 | 1.11 to 1.41 | 1.28 | 0.33 | 0.997 | I 62% |
| 37 | 1.13 to 1.43 | 1.24 | 0.29 | 0.996 | I 63% |
| 38 | 1.16 to 1.44 | 1.26 | 0.25 | 0.996 | I 64% |
| 39 | 1.18 to 1.46 | 1.23 | 0.23 | 0.996 | I 65% |
| 40 | 1.19 to 1.47 | 1.33 | 0.25 | 0.996 | I 67% |
| 41 | 1.21 to 1.49 | 1.28 | 0.30 | 0.996 | I 72% |
| 42 | 1.25 to 1.51 | 1.46 | 0.48 | 0.996 | I 72% |
| 43 | 1.27 to 1.54 | 1.13 | 0.24 | 0.996 | I 70% |
| 44 | 1.29 to 1.55 | 1.23 | 0.35 | 0.996 | I 70% |
| 45 | 1.32 to 1.61 | 1.15 | 0.29 | 0.995 | I 70% |
| 46 | 1.34 to 1.62 | 1.23 | 0.26 | 0.995 | I 68% |
| 47 | 1.39 to 1.64 | 1.21 | 0.40 | 0.995 | I 72% |
| 48 | 1.41 to 1.66 | 1.12 | 0.42 | 0.995 | I 74% |
| 49 | 1.42 to 1.69 | 1.27 | 0.46 | 0.995 | I 76% |
| 50 | 1.43 to 1.72 | 1.09 | 0.29 | 0.995 | I 72% |
| 51 | 1.44 to 1.78 | 1.09 | 0.41 | 0.994 | I 75% |
| 52 | 1.50 to 1.86 | 1.25 | 0.40 | 0.994 | I 82% |
| 53 | 1.52 to 1.90 | 1.41 | 0.54 | 0.994 | I 79% |
| 54 | 1.59 to 1.92 | 1.37 | 0.47 | 0.993 | I 71% |
| 55 | 1.64 to 1.94 | 1.20 | 0.67 | 0.993 | I 69% |
| 56 | 1.66 to 1.96 | 1.39 | 0.48 | 0.993 | I 71% |
| 57 | 1.70 to 1.98 | 1.62 | 0.46 | 0.993 | I 76% |
| 58 | 1.72 to 2.02 | 1.41 | 0.25 | 0.992 | I 83% |
| 59 | 1.78 to 2.03 | 1.44 | 0.66 | 0.992 | I 82% |
| 60 | 1.84 to 2.09 | 1.42 | 0.38 | 0.992 | I 79% |
| 61 | 1.92 to 2.13 | 1.20 | 0.47 | 0.991 | I 71% |
| 62 | 1.98 to 2.15 | 0.92 | 0.20 | 0.991 | I 74% |
| 63 | 2.00 to 2.19 | 1.07 | 0.29 | 0.991 | I 83% |
| 64 | 2.04 to 2.21 | 1.23 | 0.82 | 0.990 | I 84% |
| 65 | 2.09 to 2.25 | 1.35 | 0.99 | 0.990 | I 78% |
| 66 | 2.16 to 2.31 | 0.97 | 0.56 | 0.989 | I 79% |
| 67 | 2.19 to 2.36 | 0.86 | 0.15 | 0.989 | I 89% |
| 68 | 2.26 to 2.40 | 0.22 | 0.17 | 0.988 | I 51% |
| 69 | 2.41 to 2.56 | 0.86 | 0.16 | 0.987 | I 88% |
| 70 | 2.48 to 2.63 | 0.89 | 0.09 | 0.986 | I 91% |
| 71 | 2.65 to 2.77 | 0.52 | 0.15 | 0.984 | I 76% |
| 72 | 2.69 to 3.10 | 0.60 | 0.12 | 0.981 | I 66% |
| 73 | 2.98 to 3.14 | 0.51 | 0.29 | 0.980 | I 77% |
| 74 | 3.05 to 3.23 | 0.84 | 0.11 | 0.979 | I 69% |
| 75 | 3.08 to 3.29 | 0.76 | 0.13 | 0.978 | I 69% |
| 76 | 3.19 to 3.34 | 0.74 | 0.09 | 0.978 | I 73% |
| 77 | 3.22 to 3.40 | 0.72 | 0.12 | 0.977 | I 78% |
| 78 | 3.29 to 3.44 | 0.65 | 0.16 | 0.976 | I 74% |
| 79 | 3.34 to 3.50 | 0.65 | 0.08 | 0.975 | I 70% |
| 80 | 3.41 to 3.52 | 0.77 | 0.05 | 0.975 | I 63% |
| 81 | 3.42 to 3.57 | 0.77 | 0.11 | 0.974 | I 60% |
| 82 | 3.44 to 3.60 | 0.77 | 0.11 | 0.974 | I 61% |
| 83 | 3.47 to 3.61 | 0.72 | 0.13 | 0.973 | I 64% |
| 84 | 3.53 to 3.67 | 0.67 | 0.04 | 0.973 | I 70% |
| 85 | 3.55 to 3.70 | 0.70 | 0.08 | 0.972 | I 67% |
| 86 | 3.60 to 3.72 | 0.73 | 0.11 | 0.972 | I 64% |
| 87 | 3.62 to 3.76 | 0.63 | 0.09 | 0.971 | I 65% |
| 88 | 3.69 to 3.82 | 0.74 | 0.16 | 0.970 | I 54% |
| 89 | 3.72 to 3.86 | 0.61 | 0.05 | 0.970 | I 66% |
| 90 | 3.82 to 3.90 | 0.53 | 0.12 | 0.969 | I 72% |
| 91 | 3.84 to 3.93 | 0.61 | 0.21 | 0.968 | I 68% |
| 92 | 3.87 to 3.95 | 0.57 | 0.19 | 0.968 | I 69% |
| 93 | 3.91 to 3.96 | 0.52 | 0.21 | 0.967 | I 76% |
| 94 | 3.93 to 3.99 | 0.59 | 0.36 | 0.967 | I 73% |
| 95 | 3.97 to 4.06 | 0.75 | 0.11 | 0.966 | I 62% |
| 96 | 4.04 to 4.20 | 0.58 | 0.32 | 0.964 | I 56% |
| 97 | 4.13 to 4.21 | 0.13 | 0.35 | 0.964 | I 74% |
| 98 | 4.17 to 4.22 | 0.26 | 0.24 | 0.963 | I 77% |
| 99 | 4.21 to 4.27 | 0.44 | 0.34 | 0.962 | I 71% |
| 100 | 4.26 to 4.30 | −0.02 | 0.27 | 0.962 | I 87% |
| 101 | 4.30 to 4.44 | 0.70 | 0.10 | 0.960 | I 46% |
| 102 | 4.36 to 4.47 | 0.63 | 0.05 | 0.959 | I 60% |
| 103 | 4.41 to 4.59 | 0.58 | 0.07 | 0.958 | I 51% |
| 104 | 4.54 to 4.60 | 0.53 | 0.09 | 0.957 | Cu 46% |
| 105 | 4.60 to 4.63 | 0.29 | 0.20 | 0.956 | I 85% |
| 106 | 4.65 to 4.70 | 0.26 | 0.02 | 0.955 | I 96% |
| 107 | 4.71 to 4.74 | 0.49 | 0.05 | 0.954 | I 59% |
| 108 | 5.70 to 5.76 | 0.13 | 0.01 | 0.933 | Au 51% |
| 109 | 5.77 to 5.79 | 0.02 | 0.01 | 0.932 | Au 58% |
| 110 | 5.92 to 5.96 | 0.07 | 0.09 | 0.928 | Au 52% |
| 111 | 5.99 to 6.02 | −0.58 | 0.05 | 0.926 | Hg 48% |
| 112 | 6.14 to 6.18 | −0.31 | 0.05 | 0.923 | I 47% |
| 113 | 6.15 to 6.18 | −0.11 | 0.09 | 0.923 | I 47% |
| 114 | 6.19 to 6.22 | 0.15 | 0.01 | 0.922 | Au 50% |

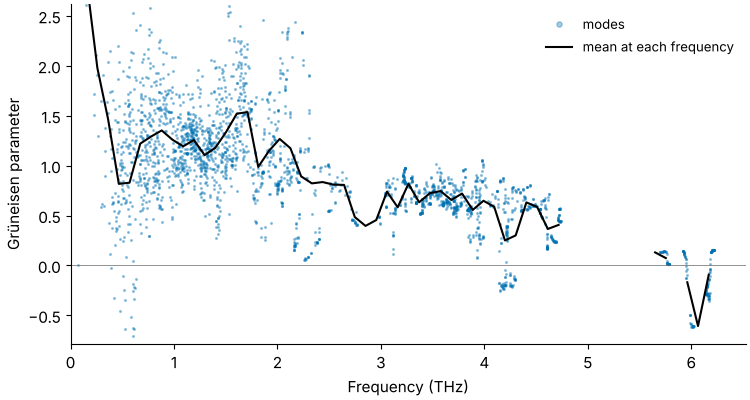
The volume Grüneisen parameters of 2,500 modes of S34 picked at random from the mesh, of which 12 lie outside the plot. A positive one softens as the crystal swells. Modes with a negative one hold 5.2% of the heat capacity at 300 K.

#### Expansion to first order

Warming at a fixed cell builds up a thermal pressure, positive in compression, whose slope with temperature is Σ c·γᵢ/V over the modes, where c is a mode's heat capacity. Letting the cell yield turns that into α = S·Σ c·γ/V. At 300 K, Cv = 2.9478 k per atom and V = 37.665 Å³ per atom, so Cv/V = 1.0805 MPa/K.

| Direction | γ, weighted by heat capacity | Thermal pressure's slope (MPa/K) | α (10⁻⁶/K) |
| --- | --- | --- | --- |
| xx | 0.946 | 1.023 | 20.57 |
| yy | 0.903 | 0.976 | 41.63 |
| zz | 0.931 | 1.006 | 23.94 |
| yz | 0.012 | 0.013 | 3.86 |
| xz | 0.098 | 0.106 | −0.77 |
| xy | −0.020 | −0.022 | −20.83 |

The first three add up to a volume coefficient of 86.1×10⁻⁶/K, and the shears are engineering strains. The tensor's principal values are 16.3, 23.8, 46.1×10⁻⁶/K. Zero-point motion alone swells the static cell by 0.35% in volume. The heat capacity at constant pressure adds T·V·α·C·α, which is 0.0705 k per atom at 300 K.

| T (K) | γ = αBV/Cv | α along a (10⁻⁶/K) | along b | along c | α volume | Volume over the static one (%) | Cp (J/(K mol of atoms)) |
| --- | --- | --- | --- | --- | --- | --- | --- |
| 30 | 1.166 | 8.80 | 30.06 | 13.50 | 52.29 | 0.426 | 11.480 |
| 40 | 1.113 | 11.91 | 34.56 | 15.83 | 62.03 | 0.484 | 14.283 |
| 50 | 1.066 | 14.12 | 37.13 | 17.62 | 68.47 | 0.549 | 16.467 |
| 75 | 0.992 | 17.24 | 40.05 | 20.39 | 77.13 | 0.733 | 19.989 |
| 100 | 0.954 | 18.67 | 41.14 | 21.78 | 80.99 | 0.931 | 21.869 |
| 125 | 0.933 | 19.41 | 41.65 | 22.53 | 82.97 | 1.136 | 22.947 |
| 150 | 0.921 | 19.83 | 41.93 | 22.97 | 84.11 | 1.345 | 23.617 |
| 200 | 0.908 | 20.27 | 42.20 | 23.43 | 85.28 | 1.769 | 24.384 |
| 250 | 0.901 | 20.47 | 42.32 | 23.66 | 85.84 | 2.197 | 24.812 |
| 300 | 0.898 | 20.59 | 42.39 | 23.78 | 86.14 | 2.627 | 25.095 |
| 350 | 0.896 | 20.66 | 42.43 | 23.86 | 86.33 | 3.058 | 25.308 |
| 400 | 0.894 | 20.70 | 42.45 | 23.91 | 86.45 | 3.490 | 25.482 |
| 450 | 0.893 | 20.73 | 42.47 | 23.95 | 86.54 | 3.923 | 25.632 |
| 500 | 0.893 | 20.76 | 42.48 | 23.97 | 86.60 | 4.355 | 25.769 |
| 600 | 0.892 | 20.79 | 42.50 | 24.00 | 86.67 | 5.222 | 26.016 |

Under 30 K the mesh is too coarse for the few modes that count. By 700 K the strain from warming has passed 1.7% in the mean or 3% in one direction, and a theory of first order gives no value.

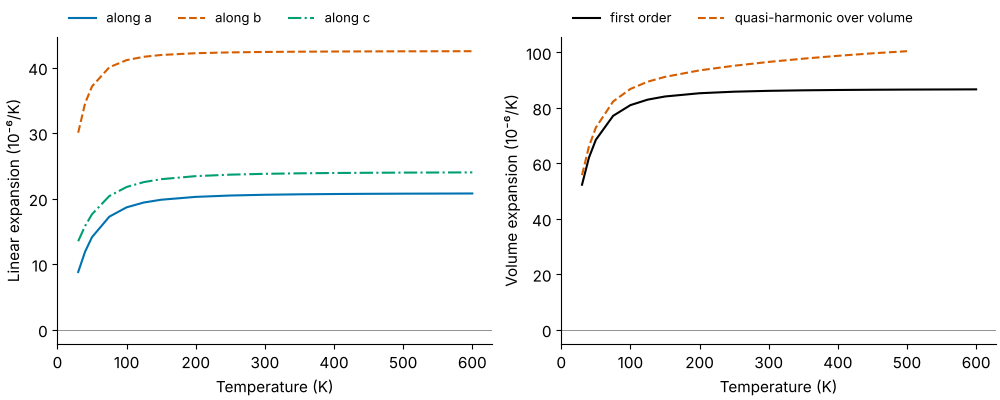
The coefficients of thermal expansion of S34, along the conventional cell's axes to first order (left) and of its volume (right). The first-order curves end before the strain from warming passes 1.7% in the mean or 3% in one direction. The quasi-harmonic curve ends where its least free energy leaves the volumes in the fit, or at 1,000 K.

#### The quasi-harmonic approximation over volume

At each of these volumes the cell's shape and the atoms were relaxed in the static potential, and the phonons were calculated again. Energies are in meV per atom, the static one being measured from the static minimum.

| Change (%) | Volume (Å³/atom) | Static energy | Static pressure (GPa) | Lowest mode (THz) | Mean (THz) | Phonons' free energy at 0 K | 300 K | 600 K | 900 K | In the fit |
| --- | --- | --- | --- | --- | --- | --- | --- | --- | --- | --- |
| −3.5 | 36.346 | 0.49 | 0.422 | 0.06 | 2.476 | 15.36 | −88.39 | −285.30 | −522.56 | no |
| −2.0 | 36.911 | 0.57 | 0.249 | 0.06 | 2.439 | 15.13 | −90.59 | −289.71 | −529.17 | yes |
| −1.0 | 37.288 | 0.14 | 0.118 | 0.06 | 2.423 | 15.03 | −91.36 | −291.23 | −531.45 | yes |
| 0.0 | 37.665 | 0.00 | 0.000 | 0.05 | 2.406 | 14.93 | −92.16 | −292.83 | −533.84 | yes |
| 1.0 | 38.041 | 0.13 | −0.107 | 0.05 | 2.392 | 14.84 | −92.80 | −294.10 | −535.75 | yes |
| 2.0 | 38.418 | 0.50 | −0.206 | 0.05 | 2.378 | 14.75 | −93.50 | −295.49 | −537.84 | yes |
| 3.5 | 38.983 | 1.45 | −0.333 | 0.04 | 2.359 | 14.63 | −94.45 | −297.37 | −540.64 | yes |
| 5.0 | 39.548 | 2.82 | −0.439 | 0.04 | 2.341 | 14.52 | −95.48 | −299.42 | −543.70 | yes |
| 7.0 | 40.301 | 5.15 | −0.545 | 0.03 | 2.320 | 14.39 | −96.73 | −301.87 | −547.35 | no |
| 9.5 | 41.243 | 8.47 | −0.606 | 0.02i | 2.311 | 14.33 | −97.41 | −303.14 | −549.17 | no |

Modes that are imaginary or under 0.1 THz are left out of the sums, and take their entropy with them. So the fit uses the longest run of volumes round the static one in which a real lowest mode keeps a third of its frequency, the share that is left out changes by under 0.05%, the cell relaxed, and the results lie on smooth curves.

The static energy is fitted by a third-order Birch–Murnaghan curve, which gives the calculated pressures within 0.01 GPa, and the phonons' free energy by a parabola, which misses it at 300 K by at most 0.062 meV per atom. Their sum F is least at the equilibrium volume. There B = V·∂²F/∂V², α = (∂s/∂V)/B with s the entropy, and Cp = Cv + T·V·B·α².

| T (K) | Volume (Å³/atom) | B (GPa) | α volume (10⁻⁶/K) | The same to first order | Cp (J/(K mol of atoms)) |
| --- | --- | --- | --- | --- | --- |
| 0 | 37.7985 | 11.2 | 0.0 | 0.0 | 0.000 |
| 50 | 37.8790 | 11.0 | 72.9 | 68.5 | 16.507 |
| 75 | 37.9528 | 10.8 | 82.3 | 77.1 | 20.028 |
| 100 | 38.0332 | 10.7 | 86.8 | 81.0 | 21.906 |
| 125 | 38.1176 | 10.5 | 89.4 | 83.0 | 22.983 |
| 150 | 38.2033 | 10.4 | 91.2 | 84.1 | 23.653 |
| 200 | 38.3806 | 10.1 | 93.5 | 85.3 | 24.423 |
| 250 | 38.5618 | 9.8 | 95.2 | 85.8 | 24.854 |
| 300 | 38.7477 | 9.6 | 96.6 | 86.1 | 25.140 |
| 350 | 38.9362 | 9.3 | 97.7 | 86.3 | 25.355 |
| 400 | 39.1280 | 9.0 | 98.8 | 86.5 | 25.530 |
| 450 | 39.3225 | 8.8 | 99.7 | 86.5 | 25.679 |
| 500 | 39.5195 | 8.6 | 100.4 | 86.6 | 25.811 |

By 600 K the least free energy has left the volumes in the fit, and no value is given.

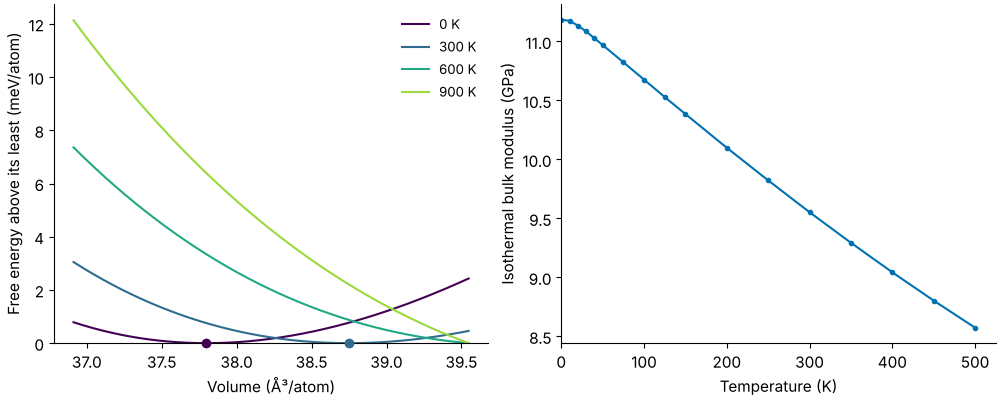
The fitted quasi-harmonic free energy of S34 against volume, each curve measured from its own lowest value, with a dot on each minimum that lies inside the range (left). The bulk modulus is the curvature at the minimum (right).

#### Error bars

The first-order calculation was repeated with a supercell of 152 atoms, a mesh of 14×4×4 and strains of ±1.0%. Its lowest mode is 0.07 THz. At 300 K the two runs give the following.

| Run | α along a (10⁻⁶/K) | along b | along c | α volume | γ = αBV/Cv | Static B (GPa) | Cp (J/(K mol of atoms)) | Entropy (J/(K mol of atoms)) |
| --- | --- | --- | --- | --- | --- | --- | --- | --- |
| Main | 20.59 | 42.39 | 23.78 | 86.14 | 0.90 | 11.26 | 25.10 | 55.01 |
| Repeated | 20.07 | 34.52 | 36.90 | 89.15 | 0.93 | 11.30 | 25.13 | 55.02 |

The fit over volume was repeated without an outer volume.

| Fit | B (GPa) | α volume (10⁻⁶/K) |
| --- | --- | --- |
| All volumes | 9.55 | 96.57 |
| Without the smallest | 9.27 | 99.82 |
| Without the largest | 10.39 | 84.20 |

| Value | Source | Arithmetic | Change |
| --- | --- | --- | --- |
| Volume expansion, first order (10⁻⁶/K) | supercell, mesh and strain | 89.15 − 86.14 | 3.01 |
| Volume expansion, first order (10⁻⁶/K) | the two theories | 96.57 − 86.14 | 10.43 |
| Volume expansion, quasi-harmonic over volume (10⁻⁶/K) | the two theories | 86.14 − 96.57 | −10.43 |
| Volume expansion, quasi-harmonic over volume (10⁻⁶/K) | the fit's range | 84.20 − 96.57 | −12.37 |
| Grüneisen parameter, αBV/Cv | supercell, mesh and strain | 0.93 − 0.90 | 0.03 |
| Grüneisen parameter, αBV/Cv | the two theories | 10.43 × 0.0104, which is BV/Cv in 10⁶ K | 0.11 |
| Cp (J/(K mol of atoms)) | supercell, mesh and strain | 25.13 − 25.10 | 0.03 |
| Cp (J/(K mol of atoms)) | the expansion's bar | 2 × 10.86/86.14 × 0.59, which is Cp − Cv | 0.15 |
| Vibrational entropy (J/(K mol of atoms)) | supercell, mesh and strain | 55.02 − 55.01 | 0.01 |
| Static bulk modulus (GPa) | supercell, mesh and strain | 11.30 − 11.26 | 0.04 |
| Bulk modulus, quasi-harmonic over volume (GPa) | the fit's range | 10.39 − 9.55 | 0.84 |

A value's bar is the root of the sum of the squares of its changes, and at least one in the last place that is printed.

### The polymorph's values

| At 300 K | Value | Error bar | The bar covers |
| --- | --- | --- | --- |
| Volume expansion, first order (10⁻⁶/K) | 86.1 | ±10.9 | supercell, mesh and strain; the two theories |
| Volume expansion, quasi-harmonic over volume (10⁻⁶/K) | 96.6 | ±16.2 | the two theories; the fit's range |
| Grüneisen parameter, αBV/Cv | 0.90 | ±0.11 | supercell, mesh and strain; the two theories |
| Cp (J/(K mol of atoms)) | 25.10 | ±0.15 | supercell, mesh and strain; the expansion's bar |
| Vibrational entropy (J/(K mol of atoms)) | 55.01 | ±0.01 | supercell, mesh and strain |
| Static bulk modulus (GPa) | 11.3 | ±0.1 | supercell, mesh and strain |
| Bulk modulus, quasi-harmonic over volume (GPa) | 9.6 | ±0.8 | the fit's range |
| Cp (J/(g K)) | 0.179 | ±0.001 | supercell, mesh and strain; the expansion's bar |
| Debye temperature of the hot limit, from the mean square frequency (K) | 178 | not calculated | nothing |

The linear expansion of S34 at 300 K, to first order and in 10⁻⁶/K, is:

| Run | Along a | Along b | Along c | Least principal value | Middle | Greatest |
| --- | --- | --- | --- | --- | --- | --- |
| Main | 20.6 | 42.4 | 23.8 | 16.3 | 23.8 | 46.1 |
| Repeated with other settings | 20.1 | 34.5 | 36.9 | 17.5 | 30.3 | 41.4 |

As a test, six supercells were drawn from the harmonic phonons' own distribution of displacements, with zero-point motion. This is the rms force that the harmonic constants miss in them, as a share of the whole, at the first of 100, 300 and 600 K where it passes 40%. A large share need not shift an element's mean frequency much.

| T (K) | All atoms of S34 | Cu | Sr | I | Au | Hg |
| --- | --- | --- | --- | --- | --- | --- |
| 300 | 38% | 53% | 31% | 37% | 33% | 45% |
| 600 | 51% | 60% | 42% | 50% | 44% | 63% |

No bar covers anharmonicity beyond the quasi-harmonic level or the functional's error. Over all directions, the two runs' linear expansions of S34 differ by up to 19.4 × 10⁻⁶/K, or 65% of the range of the main run's principal values, so the anisotropy isn't resolved. In S34 51% of the rms force at 600 K isn't harmonic, so its values at that temperature and above are rough. For Cu in S34 53% of the rms force isn't harmonic at 300 K, so that element's motion is rough from there. No separate long-range electric term is added to the phonons, so the splitting of longitudinal from transverse optical modes is missing at Γ and rough near it. Values above room temperature assume that the phase survives.

The route over volume fits a parabola to the phonons' free energy and entropy. On the same volumes, other polynomials give:

| T (K) | Fit | Volume expansion (10⁻⁶/K) | Bulk modulus (GPa) |
| --- | --- | --- | --- |
| 400 | Parabola, as above | 98.8 | 9.0 |
| 400 | Cubic | 154.5 | 6.1 |
| 400 | Quartic | 228.1 | 4.1 |

So these quasi-harmonic values hang on the fit's order, which no bar covers. The higher orders also follow the noise more, so they don't replace the parabola's.

## Thermal conductivity of the lattice of polymorph S34

The phonons here are calculated in the learned interatomic potential that was used for the structure search.

Phonons carry heat in two ways. Each mode travels as a particle until it is scattered, which gives κ = Σ c·v·v·τ/V from its heat capacity c, group velocity v and lifetime τ. Where branches lie closer together than their widths, heat also passes between them like a wave. That second part, the coherence, comes from the terms of the Green–Kubo formula that join two different branches at one wave vector, each weighted by a Lorentzian of their difference in frequency with the sum of their widths. It is negligible in simple crystals, but its share grows with temperature, and it can dominate in large or soft cells. Both need the modes' widths, and so the cubic part of the energy.

### Polymorph S34

The structure (38 atoms in the primitive cell) is at rest in the potential, and its harmonic constants come from a supercell of 190 atoms.

#### How anharmonic it is

Six supercells were drawn at each temperature from the harmonic phonons' own distribution of displacements, with zero-point motion and without modes under 0.3 THz. The measure is the rms of the force that the harmonic constants miss, over the rms of the whole force. Perturbation theory is taken here to be rough where that passes 0.4.

| T (K) | All atoms | Cu | Sr | I | Au | Hg |
| --- | --- | --- | --- | --- | --- | --- |
| 100 | 0.230 | 0.322 | 0.195 | 0.217 | 0.189 | 0.285 |
| 300 | 0.384 | 0.530 | 0.306 | 0.372 | 0.333 | 0.445 |
| 600 | 0.511 | 0.599 | 0.421 | 0.496 | 0.440 | 0.627 |

#### Third-order force constants

Each atom of the primitive cell was moved by ±0.03 Å along each axis, together with each atom within 6.98 Å of it, in a supercell of 152 atoms. That took 50,688 supercells. From the force F on a third atom, Φ = −[F(+,+) − F(+,−) − F(−,+) + F(−,−)]/(4h²), where h is the step. The constants were kept for the 25,346 ordered sets of three atoms, the first in the primitive cell, that all lie within that range of one another. They should not depend on the order of the three, and averaging over the orders changed them by 0.90%. They should also sum to zero over any one atom, since moving the whole crystal costs nothing. The cut-off breaks that rule slightly, and restoring it changed them by 0.71%.

#### Widths

A mode decays into two others, or merges with one, at a rate given by the golden rule, and its width is that rate over 2π. The sum runs over a mesh of 117 wave vectors, of which 59 are distinct, with tetrahedra for the conservation of energy. Natural isotopes add a width that doesn't depend on temperature. Widths here are full widths in THz, and a lifetime is τ = 1/(2π × width). These are the optical modes at Γ. The rule fails for a mode that is wider than its frequency, and overstates the isotopes' width in a flat branch. No separate long-range electric term is added to the phonons, so the splitting of longitudinal from transverse optical modes is missing at Γ and rough near it.

| Mode | THz | Width at 100 K | 300 K | 600 K | From isotopes | Lifetime at 300 K (ps) |
| --- | --- | --- | --- | --- | --- | --- |
| 4 | 0.24 | 0.0096 | 0.0292 | 0.0586 | 0.0000 | 5.44 |
| 5 | 0.32 | 0.0079 | 0.0242 | 0.0485 | 0.0000 | 6.58 |
| 6 | 0.36 | 0.0068 | 0.0208 | 0.0418 | 0.0000 | 7.64 |
| 7 | 0.38 | 0.0077 | 0.0237 | 0.0475 | 0.0000 | 6.73 |
| 8 | 0.39 | 0.0105 | 0.0324 | 0.0649 | 0.0000 | 4.91 |
| 9 | 0.43 | 0.0175 | 0.0536 | 0.1074 | 0.0000 | 2.97 |
| 10 | 0.44 | 0.0151 | 0.0464 | 0.0931 | 0.0000 | 3.43 |
| 11 | 0.45 | 0.0123 | 0.0379 | 0.0759 | 0.0000 | 4.20 |
| 12 | 0.47 | 0.0092 | 0.0282 | 0.0565 | 0.0000 | 5.64 |
| 13 | 0.49 | 0.0101 | 0.0314 | 0.0630 | 0.0000 | 5.07 |
| 14 | 0.54 | 0.0202 | 0.0629 | 0.1263 | 0.0000 | 2.53 |
| 15 | 0.56 | 0.0173 | 0.0533 | 0.1069 | 0.0000 | 2.99 |
| 16 | 0.60 | 0.0105 | 0.0327 | 0.0657 | 0.0000 | 4.86 |
| 17 | 0.62 | 0.0203 | 0.0627 | 0.1258 | 0.0000 | 2.54 |
| 18 | 0.63 | 0.0115 | 0.0359 | 0.0721 | 0.0000 | 4.43 |
| 19 | 0.65 | 0.0153 | 0.0470 | 0.0943 | 0.0000 | 3.38 |
| 20 | 0.68 | 0.0110 | 0.0343 | 0.0690 | 0.0000 | 4.63 |
| 21 | 0.70 | 0.0199 | 0.0619 | 0.1243 | 0.0000 | 2.57 |
| 22 | 0.74 | 0.0179 | 0.0557 | 0.1117 | 0.0000 | 2.86 |
| 23 | 0.75 | 0.0164 | 0.0511 | 0.1026 | 0.0000 | 3.11 |
| 24 | 0.77 | 0.0162 | 0.0501 | 0.1004 | 0.0000 | 3.18 |
| 25 | 0.79 | 0.0337 | 0.1052 | 0.2113 | 0.0000 | 1.51 |
| 26 | 0.85 | 0.0151 | 0.0467 | 0.0936 | 0.0000 | 3.41 |
| 27 | 0.86 | 0.0138 | 0.0438 | 0.0880 | 0.0000 | 3.64 |
| 28 | 0.88 | 0.0151 | 0.0464 | 0.0931 | 0.0000 | 3.43 |
| 29 | 0.89 | 0.0131 | 0.0418 | 0.0840 | 0.0000 | 3.81 |
| 30 | 0.92 | 0.0232 | 0.0714 | 0.1432 | 0.0000 | 2.23 |
| 31 | 0.96 | 0.0232 | 0.0711 | 0.1425 | 0.0000 | 2.24 |
| 32 | 1.01 | 0.0193 | 0.0593 | 0.1189 | 0.0000 | 2.68 |
| 33 | 1.04 | 0.0271 | 0.0826 | 0.1655 | 0.0000 | 1.93 |
| 34 | 1.07 | 0.0274 | 0.0846 | 0.1696 | 0.0000 | 1.88 |
| 35 | 1.09 | 0.0319 | 0.0974 | 0.1951 | 0.0000 | 1.63 |
| 36 | 1.13 | 0.0334 | 0.1026 | 0.2057 | 0.0000 | 1.55 |
| 37 | 1.14 | 0.0310 | 0.0956 | 0.1917 | 0.0000 | 1.66 |
| 38 | 1.17 | 0.0274 | 0.0840 | 0.1684 | 0.0000 | 1.89 |
| 39 | 1.18 | 0.0232 | 0.0714 | 0.1432 | 0.0000 | 2.23 |
| 40 | 1.22 | 0.0362 | 0.1112 | 0.2229 | 0.0000 | 1.43 |
| 41 | 1.22 | 0.0343 | 0.1061 | 0.2128 | 0.0000 | 1.50 |
| 42 | 1.25 | 0.0207 | 0.0647 | 0.1299 | 0.0000 | 2.46 |
| 43 | 1.28 | 0.0258 | 0.0804 | 0.1615 | 0.0000 | 1.98 |
| 44 | 1.30 | 0.0253 | 0.0776 | 0.1556 | 0.0000 | 2.05 |
| 45 | 1.32 | 0.0322 | 0.1003 | 0.2014 | 0.0000 | 1.59 |
| 46 | 1.35 | 0.0356 | 0.1095 | 0.2196 | 0.0000 | 1.45 |
| 47 | 1.39 | 0.0695 | 0.2115 | 0.4237 | 0.0000 | 0.752 |
| 48 | 1.41 | 0.0207 | 0.0629 | 0.1259 | 0.0000 | 2.53 |
| 49 | 1.42 | 0.0309 | 0.0934 | 0.1870 | 0.0000 | 1.70 |
| 50 | 1.44 | 0.0315 | 0.0953 | 0.1907 | 0.0000 | 1.67 |
| 51 | 1.45 | 0.0263 | 0.0795 | 0.1592 | 0.0000 | 2.00 |
| 52 | 1.51 | 0.0487 | 0.1471 | 0.2945 | 0.0000 | 1.08 |
| 53 | 1.52 | 0.1140 | 0.3483 | 0.6979 | 0.0000 | 0.457 |
| 54 | 1.59 | 0.0535 | 0.1619 | 0.3242 | 0.0000 | 0.983 |
| 55 | 1.65 | 0.0300 | 0.0923 | 0.1850 | 0.0000 | 1.72 |
| 56 | 1.68 | 0.0247 | 0.0747 | 0.1496 | 0.0000 | 2.13 |
| 57 | 1.70 | 0.0796 | 0.2380 | 0.4758 | 0.0000 | 0.669 |
| 58 | 1.72 | 0.0187 | 0.0568 | 0.1139 | 0.0000 | 2.80 |
| 59 | 1.79 | 0.0285 | 0.0867 | 0.1736 | 0.0002 | 1.83 |
| 60 | 1.83 | 0.0305 | 0.0955 | 0.1919 | 0.0000 | 1.67 |
| 61 | 1.92 | 0.0312 | 0.0968 | 0.1944 | 0.0000 | 1.64 |
| 62 | 1.98 | 0.0242 | 0.0754 | 0.1515 | 0.0000 | 2.11 |
| 63 | 1.99 | 0.0258 | 0.0790 | 0.1583 | 0.0001 | 2.01 |
| 64 | 2.04 | 0.0373 | 0.1164 | 0.2337 | 0.0000 | 1.37 |
| 65 | 2.10 | 0.0809 | 0.2406 | 0.4808 | 0.0000 | 0.662 |
| 66 | 2.16 | 0.0212 | 0.0655 | 0.1315 | 0.0004 | 2.41 |
| 67 | 2.22 | 0.0468 | 0.1489 | 0.2996 | 0.0000 | 1.07 |
| 68 | 2.26 | 0.0108 | 0.0334 | 0.0670 | 0.0000 | 4.77 |
| 69 | 2.51 | 0.1409 | 0.4339 | 0.8702 | 0.0000 | 0.367 |
| 70 | 2.59 | 0.0545 | 0.1659 | 0.3324 | 0.0000 | 0.959 |
| 71 | 2.67 | 0.0605 | 0.1826 | 0.3654 | 0.0000 | 0.872 |
| 72 | 2.69 | 0.1174 | 0.3647 | 0.7318 | 0.0000 | 0.436 |
| 73 | 2.97 | 0.1765 | 0.5510 | 1.1064 | 0.0001 | 0.289 |
| 74 | 3.04 | 0.0986 | 0.3074 | 0.6172 | 0.0004 | 0.517 |
| 75 | 3.08 | 0.0623 | 0.1933 | 0.3880 | 0.0004 | 0.821 |
| 76 | 3.19 | 0.0887 | 0.2692 | 0.5390 | 0.0001 | 0.591 |
| 77 | 3.22 | 0.0796 | 0.2375 | 0.4748 | 0.0023 | 0.664 |
| 78 | 3.29 | 0.0970 | 0.2891 | 0.5778 | 0.0003 | 0.550 |
| 79 | 3.33 | 0.0754 | 0.2309 | 0.4629 | 0.0000 | 0.689 |
| 80 | 3.42 | 0.0989 | 0.3028 | 0.6069 | 0.0019 | 0.522 |
| 81 | 3.43 | 0.0550 | 0.1688 | 0.3385 | 0.0003 | 0.941 |
| 82 | 3.44 | 0.0567 | 0.1705 | 0.3411 | 0.0004 | 0.931 |
| 83 | 3.47 | 0.0829 | 0.2527 | 0.5063 | 0.0010 | 0.627 |
| 84 | 3.53 | 0.0611 | 0.1875 | 0.3758 | 0.0004 | 0.847 |
| 85 | 3.55 | 0.0674 | 0.2049 | 0.4104 | 0.0003 | 0.776 |
| 86 | 3.60 | 0.0945 | 0.2869 | 0.5746 | 0.0013 | 0.552 |
| 87 | 3.63 | 0.0883 | 0.2686 | 0.5381 | 0.0006 | 0.591 |
| 88 | 3.70 | 0.0891 | 0.2570 | 0.5122 | 0.0029 | 0.612 |
| 89 | 3.72 | 0.0645 | 0.1906 | 0.3806 | 0.0006 | 0.833 |
| 90 | 3.83 | 0.1159 | 0.3407 | 0.6800 | 0.0009 | 0.466 |
| 91 | 3.84 | 0.0332 | 0.0964 | 0.1923 | 0.0001 | 1.65 |
| 92 | 3.88 | 0.1037 | 0.3061 | 0.6114 | 0.0021 | 0.516 |
| 93 | 3.92 | 0.0774 | 0.2270 | 0.4529 | 0.0045 | 0.688 |
| 94 | 3.93 | 0.0467 | 0.1355 | 0.2701 | 0.0002 | 1.17 |
| 95 | 3.97 | 0.1152 | 0.3389 | 0.6765 | 0.0064 | 0.461 |
| 96 | 4.15 | 0.0247 | 0.0716 | 0.1428 | 0.0000 | 2.22 |
| 97 | 4.19 | 0.0640 | 0.1847 | 0.3680 | 0.0007 | 0.858 |
| 98 | 4.22 | 0.0460 | 0.1335 | 0.2661 | 0.0020 | 1.17 |
| 99 | 4.25 | 0.0070 | 0.0209 | 0.0418 | 0.0000 | 7.60 |
| 100 | 4.28 | 0.1010 | 0.2903 | 0.5780 | 0.0008 | 0.547 |
| 101 | 4.36 | 0.1194 | 0.3420 | 0.6810 | 0.0018 | 0.463 |
| 102 | 4.39 | 0.0978 | 0.2796 | 0.5566 | 0.0006 | 0.568 |
| 103 | 4.51 | 0.0992 | 0.2818 | 0.5606 | 0.0001 | 0.565 |
| 104 | 4.56 | 0.1474 | 0.4198 | 0.8352 | 0.0067 | 0.373 |
| 105 | 4.60 | 0.0304 | 0.0882 | 0.1759 | 0.0003 | 1.80 |
| 106 | 4.70 | 0.0223 | 0.0644 | 0.1284 | 0.0000 | 2.47 |
| 107 | 4.74 | 0.1598 | 0.4508 | 0.8961 | 0.0113 | 0.344 |
| 108 | 5.70 | 0.0156 | 0.0453 | 0.0903 | 0.0000 | 3.51 |
| 109 | 5.79 | 0.0062 | 0.0169 | 0.0334 | 0.0000 | 9.43 |
| 110 | 5.95 | 0.0061 | 0.0165 | 0.0326 | 0.0181 | 4.61 |
| 111 | 5.99 | 0.0052 | 0.0141 | 0.0280 | 0.0170 | 5.11 |
| 112 | 6.14 | 0.0091 | 0.0241 | 0.0477 | 0.0231 | 3.37 |
| 113 | 6.15 | 0.0100 | 0.0266 | 0.0525 | 0.0170 | 3.65 |
| 114 | 6.22 | 0.0094 | 0.0266 | 0.0528 | 0.0000 | 5.99 |

Over the whole mesh at 300 K, with the branches numbered by frequency and the means weighted by heat capacity:

| Branch | Mean THz | Heat capacity (kJ/(m³ K)) | Mean speed (km/s) | Mean width (THz) | Particle conductivity (mW/(m K)) |
| --- | --- | --- | --- | --- | --- |
| 1 | 0.37 | 9.4 | 0.409 | 0.0248 | 8.2 |
| 2 | 0.42 | 9.6 | 0.408 | 0.0256 | 9.3 |
| 3 | 0.46 | 9.6 | 0.361 | 0.0272 | 4.3 |
| 4 | 0.50 | 9.6 | 0.331 | 0.0377 | 3.4 |
| 5 | 0.52 | 9.6 | 0.316 | 0.0434 | 3.2 |
| 6 | 0.56 | 9.6 | 0.329 | 0.0415 | 2.4 |
| 7 | 0.59 | 9.6 | 0.340 | 0.0415 | 2.6 |
| 8 | 0.61 | 9.6 | 0.305 | 0.0426 | 1.9 |
| 9 | 0.63 | 9.6 | 0.329 | 0.0428 | 2.1 |
| 10 | 0.65 | 9.6 | 0.310 | 0.0447 | 2.0 |
| 11 | 0.68 | 9.6 | 0.323 | 0.0458 | 1.9 |
| 12 | 0.70 | 9.6 | 0.309 | 0.0460 | 1.8 |
| 13 | 0.73 | 9.6 | 0.308 | 0.0449 | 1.7 |
| 14 | 0.74 | 9.6 | 0.304 | 0.0426 | 1.9 |
| 15 | 0.77 | 9.6 | 0.352 | 0.0442 | 1.8 |
| 16 | 0.81 | 9.6 | 0.339 | 0.0473 | 1.8 |
| 17 | 0.83 | 9.6 | 0.339 | 0.0477 | 1.8 |
| 18 | 0.85 | 9.6 | 0.326 | 0.0463 | 1.7 |
| 19 | 0.87 | 9.6 | 0.343 | 0.0443 | 1.8 |
| 20 | 0.89 | 9.6 | 0.337 | 0.0454 | 1.8 |
| 21 | 0.92 | 9.6 | 0.323 | 0.0472 | 1.5 |
| 22 | 0.94 | 9.6 | 0.352 | 0.0507 | 1.8 |
| 23 | 0.96 | 9.6 | 0.344 | 0.0506 | 1.6 |
| 24 | 0.98 | 9.6 | 0.325 | 0.0547 | 1.4 |
| 25 | 1.00 | 9.6 | 0.344 | 0.0616 | 1.4 |
| 26 | 1.02 | 9.6 | 0.313 | 0.0631 | 1.0 |
| 27 | 1.04 | 9.6 | 0.307 | 0.0615 | 1.0 |
| 28 | 1.06 | 9.6 | 0.296 | 0.0617 | 0.9 |
| 29 | 1.08 | 9.6 | 0.273 | 0.0626 | 0.8 |
| 30 | 1.11 | 9.6 | 0.299 | 0.0585 | 1.1 |
| 31 | 1.14 | 9.6 | 0.266 | 0.0641 | 0.7 |
| 32 | 1.16 | 9.6 | 0.259 | 0.0621 | 0.7 |
| 33 | 1.19 | 9.6 | 0.251 | 0.0673 | 0.6 |
| 34 | 1.22 | 9.6 | 0.243 | 0.0739 | 0.6 |
| 35 | 1.24 | 9.6 | 0.264 | 0.0686 | 0.7 |
| 36 | 1.27 | 9.6 | 0.273 | 0.0864 | 0.6 |
| 37 | 1.29 | 9.6 | 0.282 | 0.0937 | 0.6 |
| 38 | 1.31 | 9.6 | 0.252 | 0.0922 | 0.5 |
| 39 | 1.32 | 9.6 | 0.251 | 0.0896 | 0.5 |
| 40 | 1.34 | 9.6 | 0.243 | 0.1050 | 0.4 |
| 41 | 1.36 | 9.6 | 0.239 | 0.1012 | 0.4 |
| 42 | 1.39 | 9.6 | 0.234 | 0.1092 | 0.4 |
| 43 | 1.42 | 9.6 | 0.236 | 0.0832 | 0.6 |
| 44 | 1.44 | 9.6 | 0.216 | 0.0955 | 0.5 |
| 45 | 1.47 | 9.6 | 0.256 | 0.0943 | 0.7 |
| 46 | 1.51 | 9.6 | 0.293 | 0.1012 | 1.0 |
| 47 | 1.54 | 9.6 | 0.191 | 0.1228 | 0.4 |
| 48 | 1.55 | 9.6 | 0.232 | 0.0923 | 0.6 |
| 49 | 1.57 | 9.6 | 0.234 | 0.0892 | 0.6 |
| 50 | 1.60 | 9.6 | 0.249 | 0.0911 | 0.5 |
| 51 | 1.65 | 9.6 | 0.282 | 0.1238 | 0.6 |
| 52 | 1.69 | 9.6 | 0.312 | 0.1236 | 1.2 |
| 53 | 1.73 | 9.6 | 0.354 | 0.1321 | 0.7 |
| 54 | 1.76 | 9.6 | 0.302 | 0.1370 | 0.5 |
| 55 | 1.80 | 9.6 | 0.246 | 0.1045 | 0.5 |
| 56 | 1.82 | 9.6 | 0.251 | 0.1112 | 0.4 |
| 57 | 1.85 | 9.6 | 0.245 | 0.1532 | 0.4 |
| 58 | 1.89 | 9.6 | 0.266 | 0.1372 | 0.4 |
| 59 | 1.92 | 9.6 | 0.236 | 0.1584 | 0.3 |
| 60 | 1.98 | 9.6 | 0.244 | 0.1849 | 0.4 |
| 61 | 2.03 | 9.6 | 0.161 | 0.1257 | 0.2 |
| 62 | 2.06 | 9.6 | 0.146 | 0.1075 | 0.1 |
| 63 | 2.09 | 9.6 | 0.206 | 0.1073 | 0.3 |
| 64 | 2.13 | 9.6 | 0.118 | 0.1644 | 0.1 |
| 65 | 2.17 | 9.6 | 0.189 | 0.1800 | 0.5 |
| 66 | 2.23 | 9.5 | 0.138 | 0.1184 | 0.2 |
| 67 | 2.29 | 9.5 | 0.175 | 0.1108 | 0.5 |
| 68 | 2.33 | 9.5 | 0.112 | 0.0851 | 0.1 |
| 69 | 2.48 | 9.5 | 0.174 | 0.1627 | 0.1 |
| 70 | 2.53 | 9.5 | 0.152 | 0.1327 | 0.1 |
| 71 | 2.72 | 9.5 | 0.142 | 0.3141 | 0.1 |
| 72 | 2.97 | 9.5 | 0.392 | 0.3667 | 0.3 |
| 73 | 3.08 | 9.5 | 0.161 | 0.3333 | 0.1 |
| 74 | 3.15 | 9.4 | 0.207 | 0.2618 | 0.1 |
| 75 | 3.20 | 9.4 | 0.278 | 0.2580 | 0.2 |
| 76 | 3.25 | 9.4 | 0.191 | 0.2662 | 0.1 |
| 77 | 3.31 | 9.4 | 0.126 | 0.2469 | 0.1 |
| 78 | 3.36 | 9.4 | 0.192 | 0.1865 | 0.3 |
| 79 | 3.44 | 9.4 | 0.172 | 0.2711 | 0.1 |
| 80 | 3.47 | 9.4 | 0.159 | 0.2117 | 0.1 |
| 81 | 3.51 | 9.4 | 0.177 | 0.1984 | 0.1 |
| 82 | 3.53 | 9.4 | 0.168 | 0.1729 | 0.1 |
| 83 | 3.57 | 9.4 | 0.177 | 0.1873 | 0.2 |
| 84 | 3.61 | 9.4 | 0.179 | 0.2438 | 0.1 |
| 85 | 3.64 | 9.4 | 0.216 | 0.2375 | 0.2 |
| 86 | 3.68 | 9.4 | 0.150 | 0.2421 | 0.1 |
| 87 | 3.70 | 9.4 | 0.179 | 0.2506 | 0.1 |
| 88 | 3.76 | 9.4 | 0.158 | 0.2979 | 0.1 |
| 89 | 3.81 | 9.4 | 0.201 | 0.1985 | 0.1 |
| 90 | 3.86 | 9.3 | 0.136 | 0.2273 | 0.1 |
| 91 | 3.89 | 9.3 | 0.117 | 0.2673 | 0.1 |
| 92 | 3.92 | 9.3 | 0.089 | 0.2099 | 0.0 |
| 93 | 3.94 | 9.3 | 0.051 | 0.1862 | 0.0 |
| 94 | 3.96 | 9.3 | 0.066 | 0.1884 | 0.0 |
| 95 | 4.02 | 9.3 | 0.098 | 0.3110 | 0.0 |
| 96 | 4.13 | 9.3 | 0.184 | 0.2136 | 0.1 |
| 97 | 4.18 | 9.3 | 0.186 | 0.1231 | 0.2 |
| 98 | 4.20 | 9.3 | 0.071 | 0.1435 | 0.0 |
| 99 | 4.25 | 9.3 | 0.072 | 0.1983 | 0.0 |
| 100 | 4.28 | 9.3 | 0.086 | 0.0861 | 0.1 |
| 101 | 4.36 | 9.3 | 0.176 | 0.2984 | 0.1 |
| 102 | 4.42 | 9.3 | 0.114 | 0.2959 | 0.0 |
| 103 | 4.50 | 9.2 | 0.230 | 0.3553 | 0.1 |
| 104 | 4.56 | 9.2 | 0.079 | 0.4385 | 0.0 |
| 105 | 4.61 | 9.2 | 0.025 | 0.1282 | 0.0 |
| 106 | 4.67 | 9.2 | 0.045 | 0.0718 | 0.0 |
| 107 | 4.72 | 9.2 | 0.039 | 0.5516 | 0.0 |
| 108 | 5.73 | 9.0 | 0.054 | 0.0477 | 0.0 |
| 109 | 5.78 | 9.0 | 0.020 | 0.0190 | 0.0 |
| 110 | 5.94 | 9.0 | 0.031 | 0.0175 | 0.0 |
| 111 | 6.01 | 8.9 | 0.033 | 0.1000 | 0.0 |
| 112 | 6.16 | 8.9 | 0.033 | 0.0441 | 0.0 |
| 113 | 6.17 | 8.9 | 0.032 | 0.0354 | 0.0 |
| 114 | 6.20 | 8.9 | 0.027 | 0.0319 | 0.0 |

The heat capacity comes to 1.08 MJ/(m³ K), and the last column to 0.0926 W/(m K). The mean mode moves at 0.22 km/s and has a width of 0.13 THz, against a mean spacing between branches of 6.22/114 = 0.055 THz. Weighted by the particle conductivity, the median speed is 0.57 km/s, the median lifetime 3.8 ps and the median mean free path 2.1 nm.

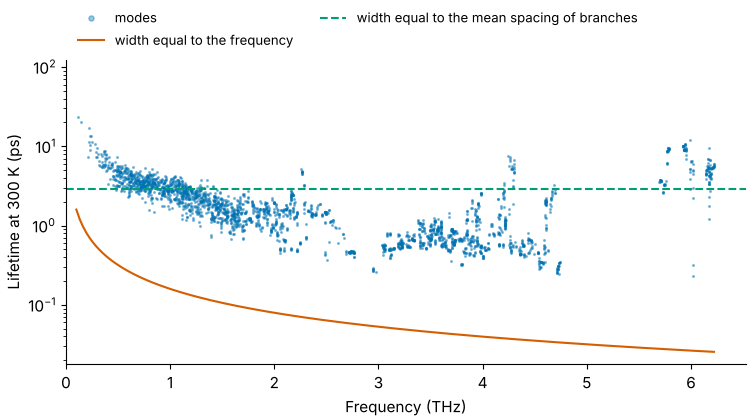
The lifetimes at 300 K of 2,500 modes of S34, picked at random from the mesh's distinct wave vectors. Modes below the dashed line overlap their neighbours, as do some above it where branches crowd. Below the solid line a mode would hardly oscillate, and none of those drawn lies there.

#### The conductivity

Conductivities are in W/(m K). x, y and z are the Cartesian axes in which the conventional cell's unit vectors are a = (1.000, −0.001, 0.001), b = (−0.038, 0.999, 0.000), c = (−0.061, −0.238, 0.969).

| T (K) | xx | yy | zz | yz | xz | xy | Mean as particles | Mean between branches | Mean in total | Width ÷ frequency, capped at 100%, mean by heat capacity |
| --- | --- | --- | --- | --- | --- | --- | --- | --- | --- | --- |
| 50 | 1.490 | 0.136 | 0.184 | 0.022 | 0.035 | 0.015 | 0.565 | 0.038 | 0.603 | 1.0% |
| 100 | 0.804 | 0.092 | 0.132 | 0.017 | 0.022 | 0.009 | 0.279 | 0.064 | 0.343 | 2.1% |
| 150 | 0.578 | 0.084 | 0.122 | 0.015 | 0.019 | 0.007 | 0.185 | 0.076 | 0.261 | 3.1% |
| 200 | 0.465 | 0.082 | 0.119 | 0.015 | 0.018 | 0.006 | 0.139 | 0.083 | 0.222 | 4.1% |
| 300 | 0.351 | 0.084 | 0.120 | 0.014 | 0.018 | 0.005 | 0.093 | 0.093 | 0.185 | 6.1% |
| 400 | 0.294 | 0.088 | 0.124 | 0.013 | 0.018 | 0.004 | 0.069 | 0.099 | 0.169 | 8.1% |
| 500 | 0.260 | 0.093 | 0.127 | 0.012 | 0.018 | 0.004 | 0.056 | 0.104 | 0.160 | 10.1% |
| 600 | 0.237 | 0.097 | 0.131 | 0.011 | 0.019 | 0.003 | 0.046 | 0.109 | 0.155 | 12.2% |
| 750 | 0.215 | 0.104 | 0.136 | 0.011 | 0.019 | 0.003 | 0.037 | 0.115 | 0.152 | 15.2% |
| 900 | 0.201 | 0.110 | 0.141 | 0.010 | 0.020 | 0.003 | 0.031 | 0.120 | 0.151 | 18.2% |

At 300 K the principal values are 0.0795, 0.123 and 0.353, and the terms between branches give 50% of the mean. From 300 to 600 K the mean goes as T to the power −0.26, where particles with a classical heat capacity would give −1. The value at 50 K hangs on few modes, and is the least sure.

With the heat capacity C, the mean conductivity gives the diffusivity κ/C, which sets how fast a change of temperature spreads, and the effusivity √(κC), which sets how much heat a surface takes up.

| T (K) | κ (W/(m K)) | C (MJ/(m³ K)) | Diffusivity (mm²/s) | Effusivity (W √s/(m² K)) |
| --- | --- | --- | --- | --- |
| 100 | 0.343 | 0.956 | 0.358 | 570 |
| 300 | 0.185 | 1.08 | 0.171 | 450 |
| 600 | 0.155 | 1.09 | 0.142 | 410 |

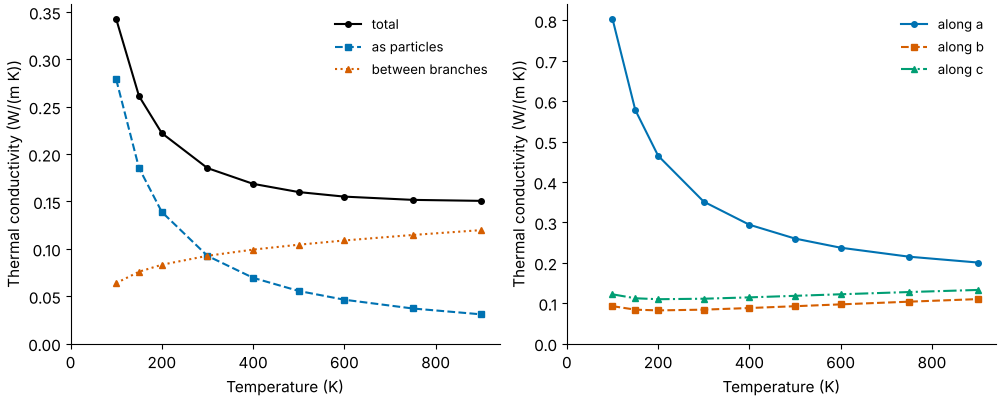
The lattice's thermal conductivity of S34, from the first run (on a mesh, with Lorentzian lines), as the mean over directions with its two parts (left), and in total along the conventional cell's axes (right).

#### Which phonons carry it

| Frequency (THz) | Particle conductivity at 300 K (mW/(m K)) |
| --- | --- |
| 0.00 to 0.31 | 14.5 |
| 0.31 to 0.62 | 26.2 |
| 0.62 to 0.93 | 21.1 |
| 0.93 to 1.24 | 11.7 |
| 1.24 to 1.56 | 6.9 |
| 1.56 to 1.87 | 5.1 |
| 1.87 to 2.18 | 2.3 |
| 2.18 to 2.49 | 0.8 |
| 2.49 to 2.80 | 0.4 |
| 2.80 to 3.11 | 0.2 |
| 3.11 to 3.42 | 0.9 |
| 3.42 to 3.73 | 1.0 |
| 3.73 to 4.04 | 0.4 |
| 4.04 to 4.35 | 0.4 |
| 4.35 to 4.67 | 0.2 |
| 4.67 to 4.98 | 0.0 |
| 4.98 to 5.29 | 0.0 |
| 5.29 to 5.60 | 0.0 |
| 5.60 to 5.91 | 0.1 |
| 5.91 to 6.22 | 0.1 |

| Mean free path up to (nm) | Share of the particle conductivity |
| --- | --- |
| 0.12 | 0.5% |
| 0.24 | 2.6% |
| 0.48 | 7.9% |
| 0.96 | 21.1% |
| 1.9 | 47.9% |
| 3.9 | 73.3% |
| 7.7 | 84.6% |
| 15 | 95.0% |

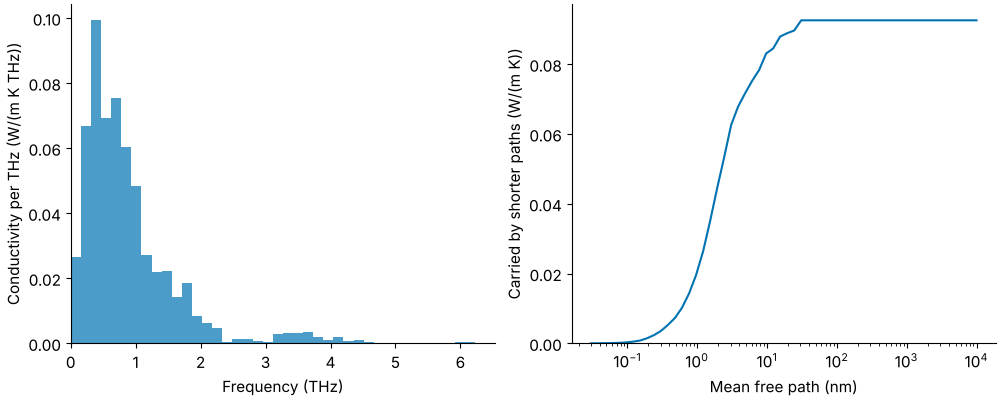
Which phonons of S34 carry the particle part of the conductivity at 300 K, by frequency (left) and accumulated over mean free path (right). Half of it comes from under 0.7 THz, and half from paths shorter than 2.1 nm.

Walls a distance L apart add a rate of about v/L to each mode. This is the mean conductivity with them, taking the terms between branches as unchanged, beside that of an isotopically pure crystal.

| T (K) | Large crystal | L = 10 nm | L = 30 nm | L = 100 nm | L = 1,000 nm | No isotopes |
| --- | --- | --- | --- | --- | --- | --- |
| 100 | 0.343 | 0.224 | 0.277 | 0.315 | 0.339 | 0.343 |
| 300 | 0.185 | 0.164 | 0.176 | 0.182 | 0.185 | 0.185 |
| 600 | 0.155 | 0.149 | 0.152 | 0.154 | 0.155 | 0.155 |

#### Convergence

At 300 K, as means over directions in W/(m K):

| Run | Wave vectors | Range of the constants (Å) | As particles | Between branches | Total |
| --- | --- | --- | --- | --- | --- |
| Main | 117 | 6.98 | 0.093 | 0.093 | 0.185 |
| Coarser mesh | 54 | 6.98 | 0.086 | 0.092 | 0.178 |
| Coarser mesh and shorter range | 54 | 5.71 | 0.091 | 0.091 | 0.182 |

The runs' differences give an error bar on the mean at 300 K. Where the finer mesh gives more, what a mesh misses is taken to go as its spacing.

| Source | Arithmetic | Change (W/(m K)) |
| --- | --- | --- |
| Mesh, carried on to an endless one | (0.185 − 0.178)/(∛(117/54) − 1) | 0.024 |
| Range of the constants | 0.182 − 0.178 | 0.004 |

The root of the sum of their squares is 0.024 W/(m K).

A finite mesh misses the longest sound waves, and relaxation times treat collisions that keep the crystal momentum as if they resisted the flow. Both tend to make the value too low, and leaving out four-phonon scattering and defects makes it too high.

### The polymorph's values

At 300 K the mean is 0.185 ± 0.024 W/(m K). That bar is the mean's alone, and covers the mesh and the range of the third-order constants, but those constants weren't tested against DFT for S34. It doesn't cover the harmonic supercell's size, four-phonon scattering, the shift of frequencies with temperature or defects, which may matter more.

At 300 K S34 conducts 0.351, 0.0840 and 0.111 W/(m K) along its conventional axes a, b and c. Half of its particle part comes from mean free paths under 2.1 nm, and grains of 30 nm would bring the mean down to 0.176 W/(m K).

The formula for the coherence counts beating within one layer, chain or molecular unit as flow, even where no force joins that unit to the next. So it can overstate the conductivity across weak bonds, and with it the mean, which the bar doesn't cover. In S34 51% of the rms force at 600 K isn't harmonic, so its values at that temperature and above are rough. For Cu in S34 53% of the rms force isn't harmonic at 300 K, so that element's motion is rough from there. No separate long-range electric term is added to the phonons, so the splitting of longitudinal from transverse optical modes is missing at Γ and rough near it. The values are for a perfect crystal, and assume that the phase survives at each temperature.

The terms between branches here have Lorentzian lines, which overstate the pairs of modes that lie far apart in frequency. A rough test took the modes as damped oscillators instead, with 16 wave vectors, a small supercell and the widths found before. At 300 K it lowers the mean conductivity of S34 by 5%, or 14% in the worst direction. So the values with Lorentzians are probably too high by about that much, which their bars don't cover.

Further known sources of error: the mesh of k-points or wave vectors.

## Inelastic neutron scattering of polymorph S34

The phonons here are calculated in the learned interatomic potential that was used for the structure search.

A neutron that creates a phonon loses that phonon's energy, so the scattering at each momentum transfer Q maps the spectrum. For one mode of angular frequency ω and eigenvector e, the strength is |Σ b·exp(−Q·U·Q/2)·(Q·e)/√m|²·(n + 1)·ħ/(2ω). Σ runs over the primitive cell's N atoms, b is the natural element's coherent scattering length in pymatgen's table, U the atom's mean square displacement, m its mass and n the mode's occupation. The dynamical matrix is taken at Q with the atoms' positions in its phases, so e already holds the phase factor through which the atoms interfere. S(Q, E) is the sum of the strengths in an energy bin, averaged over the directions of Q, and divided by N and by the bin's width. Modes under 0.1 THz are left out.

### Polymorph S34

The phonons are the learned potential's, from a supercell of 190 atoms. In each of 40 shells of Q, 0.25 1/Å thick, 100 vectors were drawn at random. The table gives S(Q, E) in thousandths of fm² per meV and atom, averaged over ranges of Q in 1/Å. Empty rows are skipped. Below the optical modes the scattering comes from few of the vectors, and is the least sure. Warming fills the low modes, but its thermal factor also weakens every one-phonon line, so the warm spectrum can lie under the cold one at high energies.

| Energy (meV) | 20 K, Q 0 to 2 | 20 K, Q 2 to 4 | 20 K, Q 4 to 6 | 20 K, Q 6 to 8 | 20 K, Q 8 to 10 | 300 K, Q 2 to 10 |
| --- | --- | --- | --- | --- | --- | --- |
| 0.0 to 0.7 | 5.4 | 98.0 | 153.2 | 249.2 | 594.0 | 637.8 |
| 0.7 to 1.3 | 20.3 | 201.9 | 456.5 | 932.2 | 1251.5 | 1433.5 |
| 1.3 to 2.0 | 39.0 | 294.1 | 701.4 | 1307.0 | 1855.6 | 1621.3 |
| 2.0 to 2.7 | 47.1 | 412.3 | 1035.1 | 1711.6 | 2564.6 | 1870.1 |
| 2.7 to 3.3 | 35.4 | 335.0 | 856.5 | 1513.7 | 2117.9 | 1521.8 |
| 3.3 to 4.0 | 21.5 | 196.1 | 504.0 | 871.5 | 1253.2 | 880.2 |
| 4.0 to 4.7 | 18.1 | 166.3 | 428.1 | 751.1 | 1063.5 | 670.7 |
| 4.7 to 5.4 | 16.1 | 144.4 | 369.5 | 639.6 | 905.9 | 528.8 |
| 5.4 to 6.0 | 11.9 | 103.6 | 275.4 | 469.2 | 674.6 | 373.4 |
| 6.0 to 6.7 | 8.2 | 71.9 | 184.7 | 321.3 | 460.7 | 225.6 |
| 6.7 to 7.4 | 6.3 | 56.6 | 139.5 | 250.5 | 366.3 | 173.9 |
| 7.4 to 8.0 | 4.7 | 40.9 | 103.1 | 177.1 | 257.7 | 125.6 |
| 8.0 to 8.7 | 4.3 | 36.5 | 91.6 | 161.9 | 241.1 | 111.7 |
| 8.7 to 9.4 | 3.2 | 31.8 | 80.0 | 137.0 | 192.9 | 87.5 |
| 9.4 to 10.0 | 1.7 | 14.4 | 36.1 | 67.8 | 91.4 | 43.1 |
| 10.0 to 10.7 | 1.6 | 10.4 | 27.4 | 45.6 | 72.0 | 32.2 |
| 10.7 to 11.4 | 1.3 | 7.5 | 19.0 | 36.1 | 52.8 | 17.7 |
| 11.4 to 12.0 | 0.7 | 3.4 | 8.7 | 15.1 | 22.5 | 6.7 |
| 12.0 to 12.7 | 1.3 | 7.6 | 18.6 | 35.5 | 53.8 | 16.0 |
| 12.7 to 13.4 | 3.6 | 20.9 | 52.1 | 91.4 | 136.6 | 44.5 |
| 13.4 to 14.0 | 2.9 | 15.6 | 39.0 | 68.3 | 97.2 | 29.0 |
| 14.0 to 14.7 | 5.6 | 27.5 | 69.4 | 130.2 | 187.8 | 50.9 |
| 14.7 to 15.4 | 6.2 | 31.5 | 79.8 | 145.6 | 208.6 | 56.2 |
| 15.4 to 16.1 | 4.5 | 22.4 | 57.3 | 101.8 | 152.0 | 39.9 |
| 16.1 to 16.7 | 4.9 | 25.2 | 67.3 | 113.3 | 166.8 | 42.5 |
| 16.7 to 17.4 | 2.3 | 12.3 | 33.6 | 58.6 | 89.9 | 26.6 |
| 17.4 to 18.1 | 3.4 | 17.5 | 46.3 | 83.1 | 125.7 | 30.9 |
| 18.1 to 18.7 | 2.3 | 11.2 | 27.5 | 49.3 | 80.8 | 19.0 |
| 18.7 to 19.4 | 3.0 | 16.3 | 40.2 | 76.0 | 112.3 | 26.4 |
| 19.4 to 20.1 | 1.5 | 6.4 | 16.6 | 30.7 | 48.0 | 10.0 |
| 23.4 to 24.1 | 1.3 | 4.8 | 13.8 | 27.4 | 42.2 | 9.1 |
| 24.1 to 24.7 | 0.7 | 2.7 | 7.5 | 13.4 | 21.1 | 4.3 |
| 24.7 to 25.4 | 1.3 | 5.6 | 13.7 | 28.0 | 41.5 | 6.5 |
| 25.4 to 26.1 | 2.3 | 7.9 | 21.4 | 42.1 | 63.5 | 10.5 |

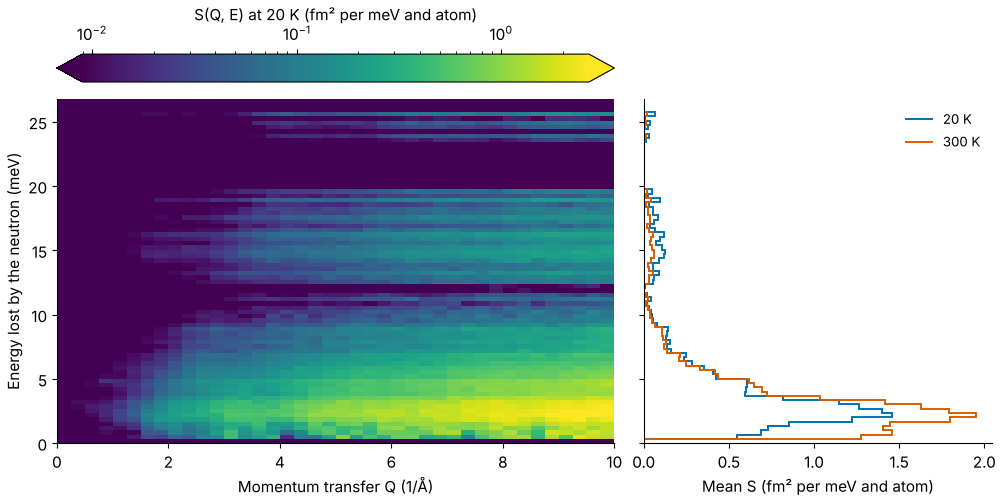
The coherent one-phonon scattering by a powder of S34 at 20 K (left, on a logarithmic scale), and its mean over Q from 2 to 10 1/Å at two temperatures (right). The speckle comes from sampling 100 vectors in each shell of Q.

These are the peaks of the mean spectrum at 20 K. A peak is a bin, 0.33 meV wide, that stands over three combined standard errors above the dip between it and any higher one. The search starts after the first bin that lies wholly above 0.1 THz, and at most the ten highest are listed.

| Energy (meV) | THz | S (fm² per meV and atom) | Standard error of S over ten batches of directions |
| --- | --- | --- | --- |
| 2.2 | 0.53 | 1.4605 | ±0.0233 |
| 7.9 | 1.90 | 0.1527 | ±0.0017 |
| 11.2 | 2.71 | 0.0404 | ±0.0014 |
| 13.2 | 3.19 | 0.0902 | ±0.0013 |
| 14.9 | 3.60 | 0.1271 | ±0.0011 |
| 16.2 | 3.92 | 0.1208 | ±0.0015 |
| 17.6 | 4.25 | 0.0845 | ±0.0016 |
| 18.9 | 4.57 | 0.0960 | ±0.0015 |
| 19.6 | 4.73 | 0.0509 | ±0.0010 |
| 25.6 | 6.19 | 0.0674 | ±0.0009 |

### Limits

As a test, six supercells were drawn from the harmonic phonons' own distribution of displacements, with zero-point motion. This is the rms force that the harmonic constants miss in them, as a share of the whole, at the first of 100, 300 and 600 K where it passes 40%. A large share need not shift an element's mean frequency much.

| T (K) | All atoms of S34 | Cu | Sr | I | Au | Hg |
| --- | --- | --- | --- | --- | --- | --- |
| 300 | 38% | 53% | 31% | 37% | 33% | 45% |
| 600 | 51% | 60% | 42% | 50% | 44% | 63% |

The bars cover the sampling alone. Incoherent scattering, absorption, scattering by several phonons and the modes' widths are left out, as is which Q and E an instrument can reach. In S34 51% of the rms force at 600 K isn't harmonic, so its values at that temperature and above are rough. For Cu in S34 53% of the rms force isn't harmonic at 300 K, so that element's motion is rough from there. No separate long-range electric term is added to the phonons, so the splitting of longitudinal from transverse optical modes is missing at Γ and rough near it. Neutrons are strongly absorbed by natural Hg, and that absorption is left out.

## Powder patterns and thermal motion of polymorph S34

DFT here is VASP in r²SCAN+rVV10.

The phonons here are calculated in the learned interatomic potential that was used for the structure search.

A powder pattern is how a laboratory would recognise the phase. The lines' places follow from the cell by Bragg's law, λ = 2d sin θ, and their strengths from the structure factor F = Σ f·exp(−2π² g·U·g)·exp(2πi g·r), summed over the atoms. Here g is the reciprocal vector of length 1/d, r an atom's place, U its tensor of mean square displacements, and f its scattering strength. For X-rays f starts at the atomic number and falls with sin θ/λ, and for neutrons it's a fixed length, which doesn't grow with the atomic number. Both come from standard tables for neutral, natural atoms. The wavelength is set to λ = 1.5406 Å (copper Kα₁) throughout.

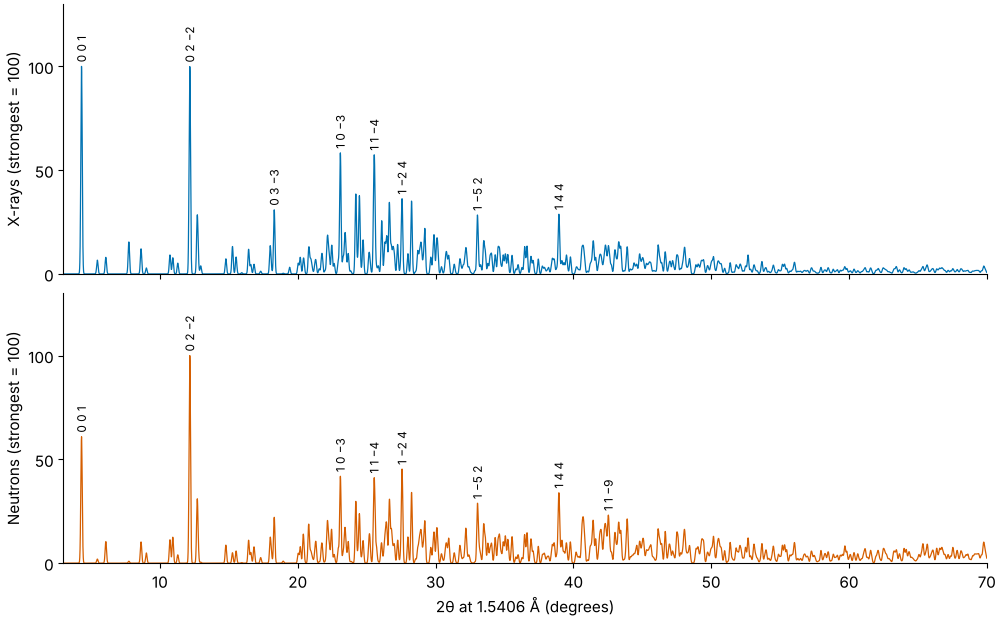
The calculated powder pattern of S34, for X-rays (top) and neutrons (bottom). Lines are given a full width of 0.12°, and some strong peaks are labelled, in the conventional cell of S34, by the reflection that adds the most at their top.

### Polymorph S34

DFT's static cell, in P1, has a = 4.417, b = 16.479 and c = 21.001 Å, with α = 104.0°, β = 93.6° and γ = 92.2°. The thermal strain comes from the learned potential's phonons in twelve strained cells. To first order it is the elastic compliance times Σ E·γ/V, where E is a mode's energy with its zero-point part, γ its Grüneisen tensor and V the volume. At 300 K that gives 0.63%, 1.28% and 0.73% along a, b and c. The cell then has a = 4.445, b = 16.690 and c = 21.155 Å, with α = 104.0°, β = 93.5° and γ = 92.5°, which is 2.6% larger in volume. The fractional coordinates are left as DFT's.

#### Thermal motion

An atom of mass m has U = Σ E·e·e*/(m·ω²), averaged over the mesh's wave vectors and summed over the branches, where E is a mode's energy with its zero-point part and e the atom's part of its eigenvector. These come from the learned potential's harmonic phonons, on a mesh of 20×6×4. A finite mesh misses a little of the longest waves' motion. At 300 K the distinct sites have the following, in Å², with B = 8π²U for the mean.

| Element and Wyckoff letter | x | y | z | Least U | Middle | Greatest | Mean U | B |
| --- | --- | --- | --- | --- | --- | --- | --- | --- |
| Cu a | 0.3847 | 0.0082 | 0.1771 | 0.0311 | 0.0522 | 0.0613 | 0.0482 | 3.80 |
| Cu a | 0.9266 | 0.1404 | 0.5132 | 0.0300 | 0.0468 | 0.0539 | 0.0436 | 3.44 |
| Sr a | 0.2918 | 0.5576 | 0.3257 | 0.0181 | 0.0239 | 0.0334 | 0.0251 | 1.98 |
| Sr a | 0.8617 | 0.7594 | 0.5183 | 0.0182 | 0.0291 | 0.0364 | 0.0279 | 2.20 |
| I a | 0.9041 | 0.9956 | 0.4334 | 0.0255 | 0.0318 | 0.0509 | 0.0361 | 2.85 |
| I a | 0.3637 | 0.9235 | 0.5798 | 0.0267 | 0.0311 | 0.0335 | 0.0305 | 2.40 |
| I a | 0.3686 | 0.0558 | 0.9301 | 0.0258 | 0.0397 | 0.0535 | 0.0397 | 3.13 |
| I a | 0.8643 | 0.9876 | 0.1050 | 0.0266 | 0.0321 | 0.0463 | 0.0350 | 2.76 |
| I a | 0.2333 | 0.7407 | 0.1110 | 0.0284 | 0.0315 | 0.0563 | 0.0387 | 3.06 |
| I a | 0.7621 | 0.2968 | 0.9352 | 0.0278 | 0.0408 | 0.0463 | 0.0383 | 3.02 |
| I a | 0.7763 | 0.6485 | 0.2417 | 0.0253 | 0.0282 | 0.0418 | 0.0318 | 2.51 |
| I a | 0.5590 | 0.3787 | 0.7662 | 0.0347 | 0.0381 | 0.0495 | 0.0407 | 3.22 |
| I a | 0.3336 | 0.7608 | 0.4035 | 0.0237 | 0.0253 | 0.0300 | 0.0263 | 2.08 |
| I a | 0.4502 | 0.1639 | 0.5850 | 0.0247 | 0.0331 | 0.0360 | 0.0313 | 2.47 |
| I a | 0.4509 | 0.9273 | 0.2667 | 0.0259 | 0.0366 | 0.0576 | 0.0401 | 3.16 |
| I a | 0.9526 | 0.1354 | 0.7472 | 0.0265 | 0.0407 | 0.0575 | 0.0416 | 3.28 |
| I a | 0.8252 | 0.5518 | 0.4389 | 0.0219 | 0.0248 | 0.0336 | 0.0268 | 2.11 |
| I a | 0.0272 | 0.4191 | 0.5816 | 0.0314 | 0.0390 | 0.0638 | 0.0447 | 3.53 |
| I a | 0.7630 | 0.5648 | 0.9474 | 0.0269 | 0.0304 | 0.0527 | 0.0367 | 2.90 |
| I a | 0.2501 | 0.4655 | 0.0658 | 0.0238 | 0.0258 | 0.0486 | 0.0328 | 2.59 |
| I a | 0.1943 | 0.2322 | 0.1105 | 0.0244 | 0.0379 | 0.0445 | 0.0356 | 2.81 |
| I a | 0.4525 | 0.8046 | 0.9321 | 0.0288 | 0.0355 | 0.0623 | 0.0422 | 3.33 |
| I a | 0.4230 | 0.1523 | 0.2589 | 0.0259 | 0.0373 | 0.0624 | 0.0419 | 3.31 |
| I a | 0.8842 | 0.8954 | 0.7936 | 0.0253 | 0.0394 | 0.0544 | 0.0397 | 3.13 |
| I a | 0.8629 | 0.2229 | 0.4247 | 0.0271 | 0.0378 | 0.0583 | 0.0411 | 3.24 |
| I a | 0.3830 | 0.6646 | 0.5975 | 0.0248 | 0.0265 | 0.0342 | 0.0285 | 2.25 |
| I a | 0.7501 | 0.4000 | 0.2507 | 0.0268 | 0.0319 | 0.0455 | 0.0347 | 2.74 |
| I a | 0.9697 | 0.6431 | 0.7636 | 0.0275 | 0.0425 | 0.0483 | 0.0394 | 3.11 |
| Au a | 0.6577 | 0.0743 | 0.3464 | 0.0206 | 0.0340 | 0.0351 | 0.0299 | 2.36 |
| Au a | 0.6121 | 0.7846 | 0.6942 | 0.0267 | 0.0360 | 0.0422 | 0.0350 | 2.76 |
| Au a | 0.1425 | 0.9039 | 0.6869 | 0.0315 | 0.0369 | 0.0419 | 0.0368 | 2.91 |
| Au a | 0.2549 | 0.5098 | 0.7653 | 0.0368 | 0.0401 | 0.0557 | 0.0442 | 3.49 |
| Hg a | 0.7527 | 0.8090 | 0.0546 | 0.0318 | 0.0457 | 0.0650 | 0.0475 | 3.75 |
| Hg a | 0.3760 | 0.2013 | 0.8423 | 0.0261 | 0.0687 | 0.0846 | 0.0598 | 4.72 |
| Hg a | 0.5394 | 0.3372 | 0.6249 | 0.0375 | 0.0501 | 0.0544 | 0.0473 | 3.74 |
| Hg a | 0.7609 | 0.1513 | 0.0221 | 0.0253 | 0.0726 | 0.0977 | 0.0652 | 5.15 |
| Hg a | 0.2619 | 0.6306 | 0.8903 | 0.0326 | 0.0407 | 0.0513 | 0.0415 | 3.28 |
| Hg a | 0.7879 | 0.4890 | 0.1516 | 0.0271 | 0.0349 | 0.0892 | 0.0504 | 3.98 |

| T (K) | Mean U of Cu | Mean U of Sr | Mean U of I | Mean U of Au | Mean U of Hg |
| --- | --- | --- | --- | --- | --- |
| 0 | 0.0039 | 0.0025 | 0.0026 | 0.0021 | 0.0026 |
| 100 | 0.0158 | 0.0092 | 0.0124 | 0.0123 | 0.0175 |
| 200 | 0.0308 | 0.0178 | 0.0244 | 0.0244 | 0.0347 |
| 300 | 0.0459 | 0.0265 | 0.0364 | 0.0365 | 0.0520 |
| 400 | 0.0611 | 0.0353 | 0.0485 | 0.0486 | 0.0692 |
| 600 | 0.0914 | 0.0528 | 0.0727 | 0.0728 | 0.1038 |
| 900 | 0.1371 | 0.0791 | 0.1090 | 0.1092 | 0.1557 |

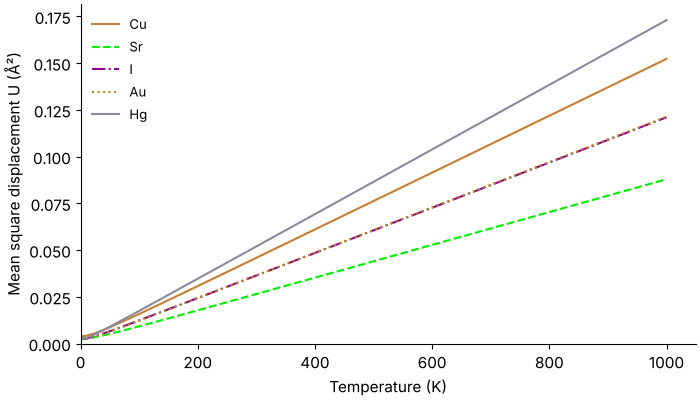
The harmonic mean square displacement along one direction in S34, averaged over directions and over each element's atoms. What remains at 0 K is zero-point motion.

#### The strongest X-ray line, worked through

For 0 0 1, d = 20.4732 Å, so 2θ = 4.31° and sin θ/λ = 0.0244 per Å. Each element's sum is over its atoms in the calculated cell of 38, and holds their phases and thermal factors.

| Element | f (electrons) | Sum, real part | Imaginary part |
| --- | --- | --- | --- |
| Cu | 28.85 | −0.554 | 0.813 |
| Sr | 37.68 | −1.449 | 0.774 |
| I | 52.73 | 0.265 | 0.527 |
| Au | 78.71 | −1.202 | −2.031 |
| Hg | 79.70 | 3.118 | −0.887 |

Adding f times each sum gives |F| = 178.9 electrons. The line's strength is |F|² times the number of equivalent reflections, 2, times the Lorentz and polarisation factor (1 + cos²2θ)/(sin²θ·cos θ) = 1409.8. Neutrons have the same form without the factor 1 + cos²2θ.

#### Lines

From 2θ = 3.1° to 70°, 626 distinct reflections reach 1% of the strongest for X-rays or for neutrons. These are the 150 strongest. Reflections that overlap are listed apart.

| h k l | d (Å) | 2θ (°) | Equivalents | X-ray F (electrons) | X-ray strength (strongest = 100) | Neutron F (fm) | Neutron strength (strongest = 100) |
| --- | --- | --- | --- | --- | --- | --- | --- |
| 0 0 1 | 20.4732 | 4.31 | 2 | 178.9 | 100.0 | 21.3 | 61.0 |
| 0 1 0 | 16.1669 | 5.46 | 2 | 58.4 | 6.6 | 4.8 | 2.0 |
| 0 1 −1 | 14.5352 | 6.08 | 2 | 71.3 | 8.0 | 12.4 | 10.4 |
| 0 1 1 | 11.4032 | 7.75 | 2 | 126.4 | 15.4 | 4.7 | 0.9 |
| 0 0 2 | 10.2366 | 8.63 | 2 | 124.9 | 12.1 | 17.4 | 10.2 |
| 0 2 −1 | 8.2387 | 10.73 | 2 | 135.1 | 9.1 | 22.7 | 11.3 |
| 0 2 0 | 8.0835 | 10.94 | 2 | 127.4 | 7.8 | 24.3 | 12.5 |
| 0 1 2 | 7.8263 | 11.30 | 2 | 107.6 | 5.2 | 14.2 | 4.0 |
| 0 2 −2 | 7.2676 | 12.17 | 2 | 507.2 | 99.8 | 76.5 | 100.0 |
| 0 2 1 | 6.9594 | 12.71 | 2 | 272.0 | 26.3 | 43.2 | 29.2 |
| 0 2 −3 | 5.9863 | 14.79 | 2 | 167.1 | 7.3 | 27.3 | 8.7 |
| 0 1 3 | 5.7993 | 15.27 | 2 | 232.4 | 13.2 | 21.5 | 5.0 |
| 0 2 2 | 5.7016 | 15.53 | 2 | 185.8 | 8.2 | 23.6 | 5.9 |
| 0 3 0 | 5.3890 | 16.44 | 2 | 237.3 | 11.8 | 34.1 | 11.0 |
| 0 3 −2 | 5.3372 | 16.60 | 2 | 147.2 | 4.5 | 23.4 | 5.1 |
| 0 1 −4 | 5.2643 | 16.83 | 2 | 152.7 | 4.7 | 29.5 | 7.9 |
| 0 3 1 | 4.9233 | 18.00 | 2 | 274.7 | 13.2 | 38.2 | 11.5 |
| 0 3 −3 | 4.8451 | 18.30 | 2 | 427.5 | 30.9 | 53.7 | 22.1 |
| 1 0 0 | 4.4283 | 20.04 | 2 | 190.5 | 5.1 | 27.0 | 4.7 |
| 1 0 −1 | 4.3960 | 20.18 | 2 | 240.2 | 8.0 | 35.3 | 7.9 |
| 0 3 2 | 4.3499 | 20.40 | 2 | 188.2 | 4.8 | 45.0 | 12.5 |
| 0 3 −4 | 4.2693 | 20.79 | 2 | 217.7 | 6.1 | 51.2 | 15.7 |
| 1 0 1 | 4.2635 | 20.82 | 2 | 226.5 | 6.6 | 22.7 | 3.1 |
| 0 4 −1 | 4.1635 | 21.32 | 2 | 208.9 | 5.4 | 39.2 | 8.7 |
| 1 1 −2 | 4.0884 | 21.72 | 2 | 196.2 | 4.6 | 31.9 | 5.6 |
| 0 2 −5 | 4.0769 | 21.78 | 2 | 245.0 | 7.1 | 33.3 | 6.0 |
| 1 1 1 | 4.0159 | 22.12 | 2 | 273.9 | 8.6 | 45.0 | 10.7 |
| −1 1 2 | 4.0043 | 22.18 | 2 | 344.3 | 13.4 | 51.5 | 13.9 |
| 1 −2 0 | 3.9865 | 22.28 | 2 | 216.2 | 5.3 | 29.5 | 4.5 |
| 1 0 2 | 3.9589 | 22.44 | 2 | 118.6 | 1.6 | 43.7 | 9.8 |
| 1 −2 1 | 3.9533 | 22.47 | 2 | 337.1 | 12.5 | 37.8 | 7.3 |
| 0 4 −3 | 3.9240 | 22.64 | 2 | 213.2 | 4.9 | 28.1 | 4.0 |
| −1 2 1 | 3.8739 | 22.94 | 2 | 235.8 | 5.9 | 37.2 | 6.8 |
| 1 2 −1 | 3.8499 | 23.08 | 2 | 459.3 | 22.0 | 49.0 | 11.7 |
| 1 0 −3 | 3.8471 | 23.10 | 2 | 595.6 | 37.0 | 79.3 | 30.5 |
| 1 1 −3 | 3.8168 | 23.29 | 2 | 266.3 | 7.3 | 29.3 | 4.1 |
| 0 3 3 | 3.8011 | 23.38 | 2 | 199.2 | 4.0 | 35.7 | 6.0 |
| 0 4 1 | 3.7928 | 23.44 | 2 | 377.5 | 14.4 | 48.6 | 11.2 |
| 0 1 5 | 3.7566 | 23.67 | 2 | 313.4 | 9.7 | 47.2 | 10.3 |
| −1 1 3 | 3.6726 | 24.21 | 2 | 637.9 | 38.4 | 81.8 | 29.7 |
| 1 −1 3 | 3.6498 | 24.37 | 2 | 249.6 | 5.8 | 26.3 | 3.0 |
| 0 4 −4 | 3.6338 | 24.48 | 2 | 633.1 | 37.0 | 73.1 | 23.2 |
| 1 0 3 | 3.5952 | 24.74 | 2 | 309.6 | 8.6 | 35.0 | 5.2 |
| 1 2 −3 | 3.5950 | 24.75 | 2 | 290.8 | 7.6 | 35.9 | 5.5 |
| 1 −3 1 | 3.5366 | 25.16 | 2 | 293.6 | 7.5 | 41.6 | 7.1 |
| 1 −3 0 | 3.5274 | 25.23 | 2 | 220.0 | 4.2 | 47.8 | 9.4 |
| 1 1 −4 | 3.4872 | 25.52 | 2 | 624.3 | 32.9 | 80.0 | 25.7 |
| 0 4 2 | 3.4797 | 25.58 | 2 | 520.7 | 22.8 | 49.4 | 9.7 |
| 1 0 −4 | 3.4787 | 25.59 | 2 | 376.3 | 11.9 | 58.2 | 13.5 |
| 0 2 −6 | 3.4617 | 25.71 | 2 | 194.4 | 3.1 | 43.4 | 7.4 |
| 0 0 6 | 3.4122 | 26.09 | 2 | 556.7 | 25.0 | 43.6 | 7.3 |
| 1 1 3 | 3.3842 | 26.31 | 2 | 406.9 | 13.1 | 48.9 | 9.1 |
| 1 3 −2 | 3.3730 | 26.40 | 2 | 297.8 | 7.0 | 58.5 | 12.9 |
| −1 2 3 | 3.3640 | 26.47 | 2 | 434.9 | 14.8 | 53.6 | 10.8 |
| 1 2 −4 | 3.3429 | 26.64 | 2 | 626.4 | 30.3 | 78.5 | 22.8 |
| 0 2 5 | 3.3383 | 26.68 | 2 | 249.4 | 4.8 | 50.0 | 9.2 |
| 0 3 4 | 3.3269 | 26.78 | 2 | 291.4 | 6.5 | 43.5 | 6.9 |
| 0 5 −1 | 3.3215 | 26.82 | 2 | 193.5 | 2.9 | 37.6 | 5.2 |
| 0 4 −5 | 3.3097 | 26.92 | 2 | 380.5 | 10.9 | 38.6 | 5.4 |
| 1 −1 4 | 3.2982 | 27.01 | 2 | 327.7 | 8.0 | 47.7 | 8.2 |
| 1 −3 3 | 3.2715 | 27.24 | 2 | 384.0 | 10.9 | 45.7 | 7.4 |
| −1 3 2 | 3.2357 | 27.54 | 2 | 399.4 | 11.5 | 57.5 | 11.5 |
| 0 5 0 | 3.2334 | 27.56 | 2 | 237.0 | 4.0 | 42.3 | 6.2 |
| 1 0 4 | 3.2325 | 27.57 | 2 | 341.5 | 8.4 | 53.3 | 9.8 |
| 1 −2 4 | 3.2308 | 27.59 | 2 | 444.8 | 14.2 | 76.0 | 20.0 |
| 0 1 6 | 3.1849 | 27.99 | 2 | 369.1 | 9.5 | 60.4 | 12.3 |
| 0 4 3 | 3.1555 | 28.26 | 2 | 716.3 | 35.0 | 99.5 | 32.7 |
| 1 −4 1 | 3.1073 | 28.71 | 2 | 399.7 | 10.5 | 45.2 | 6.5 |
| 1 3 −4 | 3.0951 | 28.82 | 2 | 294.4 | 5.7 | 40.1 | 5.1 |
| 1 2 3 | 3.0873 | 28.90 | 2 | 350.5 | 8.0 | 53.2 | 9.0 |
| 0 5 1 | 3.0798 | 28.97 | 2 | 274.1 | 4.9 | 45.4 | 6.5 |
| 1 −4 0 | 3.0793 | 28.97 | 2 | 314.5 | 6.4 | 39.3 | 4.9 |
| 1 1 4 | 3.0552 | 29.21 | 2 | 407.2 | 10.5 | 58.6 | 10.6 |
| 1 −3 4 | 3.0524 | 29.23 | 2 | 431.4 | 11.8 | 56.8 | 10.0 |
| 0 1 −7 | 3.0099 | 29.66 | 2 | 340.6 | 7.1 | 44.6 | 6.0 |
| 1 3 2 | 2.9858 | 29.90 | 2 | 483.2 | 14.1 | 59.0 | 10.3 |
| 1 4 −2 | 2.9695 | 30.07 | 2 | 325.9 | 6.3 | 41.8 | 5.1 |
| 1 −1 5 | 2.9676 | 30.09 | 2 | 338.9 | 6.8 | 56.3 | 9.3 |
| 1 −4 3 | 2.9605 | 30.16 | 2 | 410.1 | 10.0 | 40.8 | 4.9 |
| 0 5 −5 | 2.9070 | 30.73 | 2 | 323.4 | 6.0 | 43.7 | 5.4 |
| 1 4 0 | 2.8993 | 30.81 | 2 | 302.7 | 5.2 | 34.7 | 3.4 |
| 0 5 2 | 2.8870 | 30.95 | 2 | 284.2 | 4.5 | 43.5 | 5.3 |
| 1 2 4 | 2.8149 | 31.76 | 2 | 326.3 | 5.6 | 49.3 | 6.5 |
| 0 6 −2 | 2.7785 | 32.19 | 2 | 331.4 | 5.7 | 63.3 | 10.3 |
| 1 −5 2 | 2.7093 | 33.04 | 2 | 728.0 | 25.8 | 100.5 | 24.9 |
| 0 4 −7 | 2.7045 | 33.10 | 2 | 310.5 | 4.7 | 51.7 | 6.6 |
| −1 4 3 | 2.6748 | 33.48 | 2 | 271.4 | 3.5 | 46.5 | 5.2 |
| 1 −1 6 | 2.6731 | 33.50 | 2 | 332.1 | 5.2 | 48.3 | 5.6 |
| 1 3 −6 | 2.6730 | 33.50 | 2 | 358.4 | 6.1 | 54.1 | 7.0 |
| 1 −2 6 | 2.6643 | 33.61 | 2 | 433.3 | 8.8 | 66.6 | 10.6 |
| 1 −5 3 | 2.6500 | 33.80 | 2 | 328.0 | 5.0 | 63.6 | 9.5 |
| 0 1 −8 | 2.6290 | 34.08 | 2 | 372.3 | 6.3 | 52.7 | 6.4 |
| 0 3 6 | 2.6088 | 34.35 | 2 | 369.3 | 6.1 | 58.3 | 7.8 |
| 1 5 −1 | 2.5955 | 34.53 | 2 | 486.8 | 10.5 | 63.1 | 9.0 |
| 1 −3 6 | 2.5868 | 34.65 | 2 | 409.2 | 7.4 | 65.1 | 9.6 |
| 0 3 −8 | 2.5680 | 34.91 | 2 | 314.3 | 4.3 | 49.3 | 5.4 |
| 0 2 7 | 2.5573 | 35.06 | 2 | 353.6 | 5.3 | 50.8 | 5.7 |
| 1 2 −7 | 2.5446 | 35.24 | 2 | 459.0 | 8.9 | 69.4 | 10.5 |
| 1 5 −4 | 2.5226 | 35.56 | 2 | 420.6 | 7.3 | 70.9 | 10.8 |
| 1 3 −7 | 2.4625 | 36.46 | 2 | 529.0 | 11.0 | 74.8 | 11.5 |
| 1 5 1 | 2.4508 | 36.64 | 2 | 491.2 | 9.4 | 68.1 | 9.4 |
| −1 1 7 | 2.4329 | 36.92 | 2 | 368.8 | 5.2 | 61.4 | 7.6 |
| 0 6 −6 | 2.4225 | 37.08 | 2 | 384.8 | 5.6 | 49.9 | 5.0 |
| 1 −6 1 | 2.3990 | 37.46 | 2 | 377.6 | 5.3 | 54.2 | 5.7 |
| −1 3 6 | 2.3372 | 38.49 | 2 | 377.9 | 5.0 | 50.7 | 4.8 |
| 1 1 −8 | 2.3294 | 38.62 | 2 | 362.5 | 4.5 | 58.7 | 6.4 |
| 1 5 −6 | 2.3137 | 38.89 | 2 | 330.3 | 3.7 | 62.4 | 7.1 |
| 1 4 4 | 2.3105 | 38.95 | 2 | 720.1 | 17.6 | 103.3 | 19.4 |
| 1 −5 6 | 2.2969 | 39.19 | 2 | 348.0 | 4.1 | 63.7 | 7.3 |
| 1 1 7 | 2.2634 | 39.79 | 2 | 446.8 | 6.5 | 63.6 | 7.1 |
| 2 0 −1 | 2.2189 | 40.63 | 2 | 494.3 | 7.6 | 82.3 | 11.5 |
| 2 0 0 | 2.2141 | 40.72 | 2 | 483.2 | 7.2 | 82.9 | 11.6 |
| 2 −1 0 | 2.2117 | 40.76 | 2 | 340.2 | 3.6 | 58.4 | 5.7 |
| 1 −2 8 | 2.2085 | 40.83 | 2 | 354.6 | 3.8 | 64.2 | 6.9 |
| 2 0 1 | 2.1841 | 41.30 | 2 | 369.9 | 4.1 | 60.3 | 6.0 |
| 1 −3 8 | 2.1789 | 41.41 | 2 | 502.9 | 7.5 | 88.6 | 12.8 |
| 1 4 −8 | 2.1756 | 41.47 | 2 | 494.6 | 7.2 | 59.6 | 5.8 |
| 1 3 6 | 2.1678 | 41.63 | 2 | 426.6 | 5.3 | 70.3 | 8.0 |
| 2 0 −3 | 2.1534 | 41.92 | 2 | 441.2 | 5.6 | 72.5 | 8.4 |
| 1 4 5 | 2.1500 | 41.99 | 2 | 397.4 | 4.5 | 69.4 | 7.7 |
| −1 3 7 | 2.1473 | 42.05 | 2 | 287.6 | 2.4 | 56.8 | 5.1 |
| 1 2 7 | 2.1383 | 42.23 | 2 | 366.2 | 3.8 | 69.1 | 7.5 |
| 0 4 7 | 2.1343 | 42.31 | 2 | 546.0 | 8.4 | 82.0 | 10.6 |
| 1 −7 1 | 2.1304 | 42.39 | 2 | 367.4 | 3.8 | 57.3 | 5.1 |
| 1 1 −9 | 2.1236 | 42.54 | 2 | 389.4 | 4.2 | 65.1 | 6.6 |
| −1 6 3 | 2.1234 | 42.54 | 2 | 342.4 | 3.3 | 64.6 | 6.5 |
| 2 −2 2 | 2.1191 | 42.63 | 2 | 441.2 | 5.4 | 69.2 | 7.4 |
| −1 5 5 | 2.1005 | 43.03 | 2 | 318.5 | 2.8 | 56.9 | 4.9 |
| 1 −7 0 | 2.1005 | 43.03 | 2 | 436.7 | 5.2 | 59.1 | 5.3 |
| 0 1 −10 | 2.0960 | 43.12 | 2 | 426.3 | 4.9 | 61.5 | 5.8 |
| 1 3 −9 | 2.0892 | 43.27 | 2 | 470.5 | 5.9 | 71.1 | 7.6 |
| 1 6 2 | 2.0878 | 43.30 | 2 | 429.9 | 5.0 | 67.4 | 6.9 |
| 0 8 −3 | 2.0813 | 43.44 | 2 | 542.4 | 7.8 | 82.6 | 10.2 |
| 0 8 −4 | 2.0597 | 43.92 | 2 | 410.9 | 4.4 | 75.2 | 8.3 |
| 1 −1 9 | 2.0090 | 45.09 | 2 | 371.6 | 3.4 | 67.5 | 6.4 |
| −1 4 7 | 1.9907 | 45.53 | 2 | 396.4 | 3.8 | 60.5 | 5.1 |
| −2 3 3 | 1.9871 | 45.62 | 2 | 389.5 | 3.6 | 63.4 | 5.5 |
| −1 5 6 | 1.9663 | 46.13 | 2 | 400.0 | 3.7 | 60.3 | 4.9 |
| 2 −3 4 | 1.9545 | 46.42 | 2 | 388.4 | 3.5 | 67.3 | 6.1 |
| 1 7 −6 | 1.9453 | 46.66 | 2 | 455.1 | 4.7 | 68.3 | 6.2 |
| 1 7 1 | 1.9439 | 46.69 | 2 | 374.0 | 3.2 | 71.1 | 6.7 |
| 2 3 2 | 1.9122 | 47.51 | 2 | 385.9 | 3.2 | 73.6 | 7.0 |
| −2 1 6 | 1.8912 | 48.07 | 2 | 492.7 | 5.1 | 65.8 | 5.5 |
| 0 2 10 | 1.8783 | 48.42 | 2 | 459.3 | 4.4 | 64.9 | 5.2 |
| 0 8 −8 | 1.8169 | 50.17 | 2 | 568.6 | 6.2 | 95.8 | 10.8 |
| 1 0 10 | 1.8080 | 50.43 | 2 | 415.6 | 3.3 | 69.6 | 5.6 |
| 0 8 −9 | 1.7364 | 52.67 | 2 | 623.4 | 6.7 | 87.2 | 8.2 |
| 0 0 12 | 1.7061 | 53.68 | 2 | 528.2 | 4.6 | 78.8 | 6.5 |
| 2 7 −3 | 1.5897 | 57.97 | 2 | 428.4 | 2.5 | 74.7 | 5.2 |
| 2 −8 3 | 1.5474 | 59.71 | 2 | 429.2 | 2.4 | 80.6 | 5.8 |

### Limits

As a test, six supercells were drawn from the harmonic phonons' own distribution of displacements, with zero-point motion. This is the rms force that the harmonic constants miss in them, as a share of the whole, at the first of 100, 300 and 600 K where it passes 40%. A large share need not shift an element's mean frequency much.

| T (K) | All atoms of S34 | Cu | Sr | I | Au | Hg |
| --- | --- | --- | --- | --- | --- | --- |
| 300 | 38% | 53% | 31% | 37% | 33% | 45% |
| 600 | 51% | 60% | 42% | 50% | 44% | 63% |

Texture, absorption, anomalous scattering and diffuse scattering are left out. Neutrons are strongly absorbed by natural Hg, and that absorption is left out. In S34 51% of the rms force at 600 K isn't harmonic, so its values at that temperature and above are rough. For Cu in S34 53% of the rms force isn't harmonic at 300 K, so that element's motion is rough from there. No separate long-range electric term is added to the phonons, so the splitting of longitudinal from transverse optical modes is missing at Γ and rough near it.



Further known sources of error: the form of the fit or interpolation; the mesh of k-points or wave vectors.

## Local structure and the atoms' vibrations of polymorph S34

The phonons here are calculated in the learned interatomic potential that was used for the structure search.

Total scattering and X-ray absorption fine structure see distances between atoms, blurred by vibration. Neighbours tend to move together, so the blur is less than their separate motions would give. For two atoms joined by the unit vector d, the mean square relative displacement is σ² = d·U₁·d + d·U₂·d − 2⟨(d·u₁)(d·u₂)⟩, where U is an atom's own mean square displacement and the last term is summed over all the phonons with their phases.

### Polymorph S34

The phonons are the learned potential's, from a supercell of 190 atoms and a mesh of 20×6×4 wave vectors. Distances are those of its static structure, with no thermal expansion.

#### Near contacts

Each row is a set of contacts that symmetry makes equal, in the first shell of its two elements. Two elements are listed if their shortest distance is within 1.25 times the larger of their nearest-neighbour distances. A shell ends at the widest gap in their distances that begins within 1.35 times the shortest. σ² is in Å². The last column is the share of the two atoms' separate motion at 300 K that their moving together removes.

| Pair | Length (Å) | In the primitive cell | σ² at 20 K | σ² at 100 K | σ² at 200 K | σ² at 300 K | σ² at 450 K | σ² at 600 K | Correlation |
| --- | --- | --- | --- | --- | --- | --- | --- | --- | --- |
| Cu–I | 2.602 | 1 | 0.0031 | 0.0046 | 0.0079 | 0.0114 | 0.0168 | 0.0223 | 83% |
| Cu–I | 2.602 | 1 | 0.0031 | 0.0045 | 0.0077 | 0.0111 | 0.0164 | 0.0217 | 82% |
| Cu–I | 2.605 | 1 | 0.0030 | 0.0042 | 0.0071 | 0.0102 | 0.0150 | 0.0199 | 85% |
| Cu–I | 2.612 | 1 | 0.0031 | 0.0045 | 0.0076 | 0.0110 | 0.0162 | 0.0215 | 86% |
| Cu–I | 2.614 | 1 | 0.0031 | 0.0045 | 0.0076 | 0.0110 | 0.0163 | 0.0216 | 86% |
| Cu–I | 2.617 | 1 | 0.0031 | 0.0045 | 0.0077 | 0.0111 | 0.0164 | 0.0218 | 86% |
| Cu–I | 2.638 | 1 | 0.0035 | 0.0055 | 0.0097 | 0.0141 | 0.0209 | 0.0278 | 84% |
| Cu–I | 2.642 | 1 | 0.0036 | 0.0057 | 0.0101 | 0.0147 | 0.0219 | 0.0290 | 86% |
| Sr–I | 3.221 | 1 | 0.0027 | 0.0041 | 0.0071 | 0.0104 | 0.0153 | 0.0203 | 80% |
| Sr–I | 3.234 | 2 | 0.0028 | 0.0042 | 0.0073 | 0.0107 | 0.0158 | 0.0210 | 77% |
| Sr–I | 3.257 | 1 | 0.0029 | 0.0046 | 0.0080 | 0.0117 | 0.0174 | 0.0231 | 76% |
| Sr–I | 3.305 | 1 | 0.0030 | 0.0049 | 0.0087 | 0.0127 | 0.0188 | 0.0250 | 75% |
| Sr–I | 3.307 | 1 | 0.0032 | 0.0055 | 0.0098 | 0.0144 | 0.0214 | 0.0284 | 75% |
| Sr–I | 3.341 | 1 | 0.0032 | 0.0056 | 0.0101 | 0.0149 | 0.0221 | 0.0293 | 72% |
| Sr–I | 3.355 | 1 | 0.0033 | 0.0060 | 0.0109 | 0.0160 | 0.0238 | 0.0316 | 69% |
| Sr–I | 3.363 | 1 | 0.0033 | 0.0059 | 0.0106 | 0.0156 | 0.0232 | 0.0308 | 75% |
| Sr–I | 3.378 | 1 | 0.0035 | 0.0067 | 0.0124 | 0.0182 | 0.0271 | 0.0360 | 67% |
| Sr–I | 3.382 | 1 | 0.0038 | 0.0074 | 0.0137 | 0.0202 | 0.0301 | 0.0401 | 69% |
| Sr–I | 3.428 | 1 | 0.0038 | 0.0079 | 0.0146 | 0.0216 | 0.0322 | 0.0428 | 59% |
| Sr–I | 3.458 | 1 | 0.0040 | 0.0085 | 0.0160 | 0.0236 | 0.0352 | 0.0469 | 58% |
| Sr–I | 3.555 | 1 | 0.0044 | 0.0102 | 0.0193 | 0.0286 | 0.0427 | 0.0568 | 52% |
| Sr–Au | 3.849 | 1 | 0.0050 | 0.0141 | 0.0273 | 0.0407 | 0.0609 | 0.0811 | 36% |
| Sr–Au | 3.874 | 1 | 0.0051 | 0.0145 | 0.0280 | 0.0417 | 0.0624 | 0.0831 | 36% |
| Sr–Au | 4.713 | 1 | 0.0043 | 0.0117 | 0.0224 | 0.0334 | 0.0499 | 0.0664 | 39% |
| Sr–Au | 5.106 | 1 | 0.0046 | 0.0130 | 0.0251 | 0.0374 | 0.0559 | 0.0744 | 36% |
| Au–I | 2.561 | 1 | 0.0012 | 0.0014 | 0.0022 | 0.0031 | 0.0044 | 0.0059 | 96% |
| Au–I | 2.567 | 1 | 0.0012 | 0.0014 | 0.0022 | 0.0031 | 0.0045 | 0.0060 | 96% |
| Au–I | 2.574 | 1 | 0.0012 | 0.0014 | 0.0022 | 0.0031 | 0.0044 | 0.0059 | 94% |
| Au–I | 2.576 | 1 | 0.0012 | 0.0015 | 0.0023 | 0.0032 | 0.0046 | 0.0061 | 95% |
| Au–I | 2.591 | 1 | 0.0013 | 0.0016 | 0.0025 | 0.0035 | 0.0052 | 0.0068 | 94% |
| Au–I | 2.592 | 1 | 0.0013 | 0.0016 | 0.0025 | 0.0035 | 0.0052 | 0.0068 | 95% |
| Au–I | 2.627 | 1 | 0.0012 | 0.0015 | 0.0023 | 0.0032 | 0.0047 | 0.0061 | 94% |
| Au–I | 2.637 | 1 | 0.0013 | 0.0015 | 0.0024 | 0.0034 | 0.0049 | 0.0065 | 94% |
| Au–I | 2.640 | 1 | 0.0013 | 0.0016 | 0.0024 | 0.0034 | 0.0050 | 0.0066 | 94% |
| Au–I | 2.640 | 1 | 0.0013 | 0.0016 | 0.0024 | 0.0034 | 0.0050 | 0.0066 | 94% |
| Hg–I | 2.618 | 1 | 0.0012 | 0.0015 | 0.0024 | 0.0034 | 0.0049 | 0.0065 | 94% |
| Hg–I | 2.635 | 1 | 0.0013 | 0.0016 | 0.0026 | 0.0036 | 0.0053 | 0.0070 | 93% |
| Hg–I | 2.636 | 1 | 0.0013 | 0.0017 | 0.0028 | 0.0039 | 0.0058 | 0.0076 | 93% |
| Hg–I | 2.643 | 1 | 0.0013 | 0.0018 | 0.0028 | 0.0040 | 0.0059 | 0.0078 | 93% |
| Hg–I | 2.751 | 1 | 0.0017 | 0.0025 | 0.0043 | 0.0063 | 0.0092 | 0.0122 | 91% |
| Hg–I | 2.752 | 1 | 0.0017 | 0.0027 | 0.0047 | 0.0069 | 0.0102 | 0.0135 | 90% |
| Hg–I | 2.761 | 1 | 0.0017 | 0.0026 | 0.0044 | 0.0064 | 0.0095 | 0.0125 | 89% |
| Hg–I | 2.778 | 1 | 0.0019 | 0.0032 | 0.0056 | 0.0082 | 0.0121 | 0.0161 | 89% |
| Hg–I | 2.788 | 1 | 0.0019 | 0.0031 | 0.0055 | 0.0080 | 0.0118 | 0.0157 | 90% |
| Hg–I | 2.794 | 1 | 0.0019 | 0.0034 | 0.0061 | 0.0089 | 0.0132 | 0.0176 | 92% |
| Hg–I | 2.798 | 1 | 0.0019 | 0.0030 | 0.0052 | 0.0076 | 0.0112 | 0.0148 | 87% |
| Hg–I | 2.808 | 1 | 0.0020 | 0.0035 | 0.0062 | 0.0091 | 0.0135 | 0.0180 | 87% |
| Hg–I | 2.810 | 1 | 0.0020 | 0.0034 | 0.0061 | 0.0089 | 0.0132 | 0.0175 | 87% |
| Hg–I | 2.811 | 1 | 0.0020 | 0.0037 | 0.0067 | 0.0098 | 0.0146 | 0.0193 | 90% |
| Hg–I | 2.815 | 1 | 0.0020 | 0.0034 | 0.0061 | 0.0090 | 0.0133 | 0.0177 | 90% |
| Hg–I | 2.823 | 1 | 0.0020 | 0.0036 | 0.0064 | 0.0095 | 0.0140 | 0.0187 | 88% |
| Hg–I | 2.831 | 1 | 0.0021 | 0.0040 | 0.0073 | 0.0108 | 0.0160 | 0.0213 | 87% |
| Hg–I | 2.832 | 1 | 0.0021 | 0.0036 | 0.0065 | 0.0096 | 0.0142 | 0.0189 | 90% |
| Hg–I | 2.863 | 1 | 0.0022 | 0.0041 | 0.0075 | 0.0110 | 0.0163 | 0.0217 | 83% |
| Hg–I | 2.869 | 1 | 0.0024 | 0.0049 | 0.0090 | 0.0133 | 0.0198 | 0.0264 | 83% |
| Au–Au | 2.960 | 1 | 0.0028 | 0.0066 | 0.0125 | 0.0186 | 0.0278 | 0.0370 | 74% |
| Au–Au | 3.008 | 1 | 0.0035 | 0.0103 | 0.0200 | 0.0298 | 0.0446 | 0.0594 | 62% |
| Hg–Au | 2.966 | 1 | 0.0036 | 0.0109 | 0.0212 | 0.0317 | 0.0474 | 0.0632 | 62% |

Where a shell is narrow, a measurement sees its thermal σ² and the static variance of its lengths added together. By kind, and split at any gap of over 0.2 Å, these are:

| Pair | Contacts in the primitive cell | Mean length (Å) | Static variance (Å²) | Thermal σ² at 20 K (Å²) | At 300 K | Range of lengths (Å) | Range of σ² at 300 K |
| --- | --- | --- | --- | --- | --- | --- | --- |
| Cu–I | 8 | 2.616 | 0.0002 | 0.0032 | 0.0118 | 2.602 to 2.642 | 0.0102 to 0.0147 |
| Sr–I | 14 | 3.344 | 0.0084 | 0.0033 | 0.0164 | 3.221 to 3.555 | 0.0104 to 0.0286 |
| Sr–Au from 3.85 Å | 2 | 3.862 | 0.0002 | 0.0050 | 0.0412 | 3.849 to 3.874 | 0.0407 to 0.0417 |
| Sr–Au from 4.71 Å | 1 | 4.713 | 0.0000 | 0.0043 | 0.0334 | 4.713 to 4.713 | 0.0334 to 0.0334 |
| Sr–Au from 5.11 Å | 1 | 5.106 | 0.0000 | 0.0046 | 0.0374 | 5.106 to 5.106 | 0.0374 to 0.0374 |
| Au–I | 10 | 2.601 | 0.0009 | 0.0012 | 0.0033 | 2.561 to 2.640 | 0.0031 to 0.0035 |
| Hg–I | 20 | 2.771 | 0.0057 | 0.0018 | 0.0079 | 2.618 to 2.869 | 0.0034 to 0.0133 |
| Au–Au | 2 | 2.984 | 0.0006 | 0.0032 | 0.0242 | 2.960 to 3.008 | 0.0186 to 0.0298 |
| Hg–Au | 1 | 2.966 | 0.0000 | 0.0036 | 0.0317 | 2.966 to 2.966 | 0.0317 to 0.0317 |

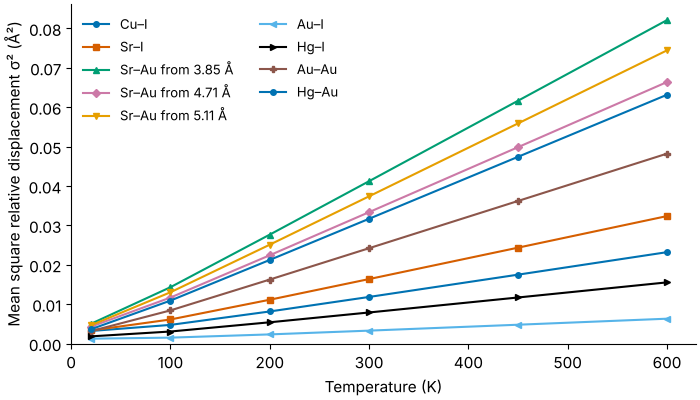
The mean σ² of each kind of near contact in S34. A stiff bond has a small value that rises slowly.

#### Pair distribution

Every pair within 13.5 Å adds a Gaussian of variance σ² at its distance. With ρᵢⱼ(r) the pairs of two elements per Å and per atom, each counted from both of its atoms, ρ the atoms per Å³ and w an element's weight, G(r) = Σ wᵢ·wⱼ·ρᵢⱼ(r)/(⟨w⟩²·r) − 4πr·ρ. Here ρ = 1/37.665. For X-rays w is taken as the atomic number, and for neutrons it is the natural element's scattering length in pymatgen's table. At 300 K, in 1/Å²:

| r (Å) | X-rays | neutrons |
| --- | --- | --- |
| 1.20 | −0.40 | −0.40 |
| 1.30 | −0.43 | −0.43 |
| 1.40 | −0.47 | −0.47 |
| 1.50 | −0.50 | −0.50 |
| 1.60 | −0.53 | −0.53 |
| 1.70 | −0.57 | −0.57 |
| 1.80 | −0.60 | −0.60 |
| 1.90 | −0.63 | −0.63 |
| 2.00 | −0.67 | −0.67 |
| 2.10 | −0.70 | −0.70 |
| 2.20 | −0.73 | −0.73 |
| 2.30 | −0.76 | −0.76 |
| 2.40 | −0.75 | −0.72 |
| 2.50 | −0.09 | −0.11 |
| 2.60 | 1.71 | 1.53 |
| 2.70 | 1.13 | 1.28 |
| 2.80 | 0.85 | 1.04 |
| 2.90 | 0.20 | 0.26 |
| 3.00 | −0.43 | −0.45 |
| 3.10 | −0.59 | −0.58 |
| 3.20 | −0.51 | −0.44 |
| 3.30 | −0.45 | −0.35 |
| 3.40 | −0.49 | −0.41 |
| 3.50 | −0.53 | −0.48 |
| 3.60 | −0.44 | −0.44 |
| 3.70 | −0.25 | −0.32 |
| 3.80 | −0.08 | −0.20 |
| 3.90 | 0.14 | 0.00 |
| 4.00 | 0.48 | 0.34 |
| 4.10 | 0.90 | 0.76 |
| 4.20 | 1.23 | 1.13 |
| 4.30 | 1.31 | 1.25 |
| 4.40 | 1.06 | 1.02 |
| 4.50 | 0.61 | 0.58 |
| 4.60 | 0.20 | 0.18 |
| 4.70 | −0.05 | −0.06 |
| 4.80 | −0.17 | −0.16 |
| 4.90 | −0.21 | −0.18 |
| 5.00 | −0.22 | −0.18 |
| 5.10 | −0.14 | −0.13 |
| 5.20 | −0.10 | −0.12 |
| 5.30 | −0.24 | −0.23 |
| 5.40 | −0.42 | −0.36 |
| 5.50 | −0.47 | −0.41 |
| 5.60 | −0.44 | −0.40 |
| 5.70 | −0.37 | −0.36 |
| 5.80 | −0.30 | −0.33 |
| 5.90 | −0.27 | −0.35 |
| 6.00 | −0.30 | −0.39 |
| 6.10 | −0.33 | −0.40 |
| 6.20 | −0.29 | −0.34 |
| 6.30 | −0.18 | −0.22 |
| 6.40 | −0.04 | −0.07 |
| 6.50 | 0.05 | 0.05 |
| 6.60 | 0.10 | 0.13 |
| 6.70 | 0.13 | 0.18 |
| 6.80 | 0.13 | 0.20 |
| 6.90 | 0.12 | 0.19 |
| 7.00 | 0.08 | 0.15 |
| 7.10 | 0.05 | 0.11 |
| 7.20 | 0.06 | 0.09 |
| 7.30 | 0.10 | 0.09 |
| 7.40 | 0.15 | 0.11 |
| 7.50 | 0.18 | 0.11 |
| 7.60 | 0.18 | 0.09 |
| 7.70 | 0.16 | 0.07 |
| 7.80 | 0.14 | 0.05 |
| 7.90 | 0.12 | 0.03 |
| 8.00 | 0.10 | 0.02 |

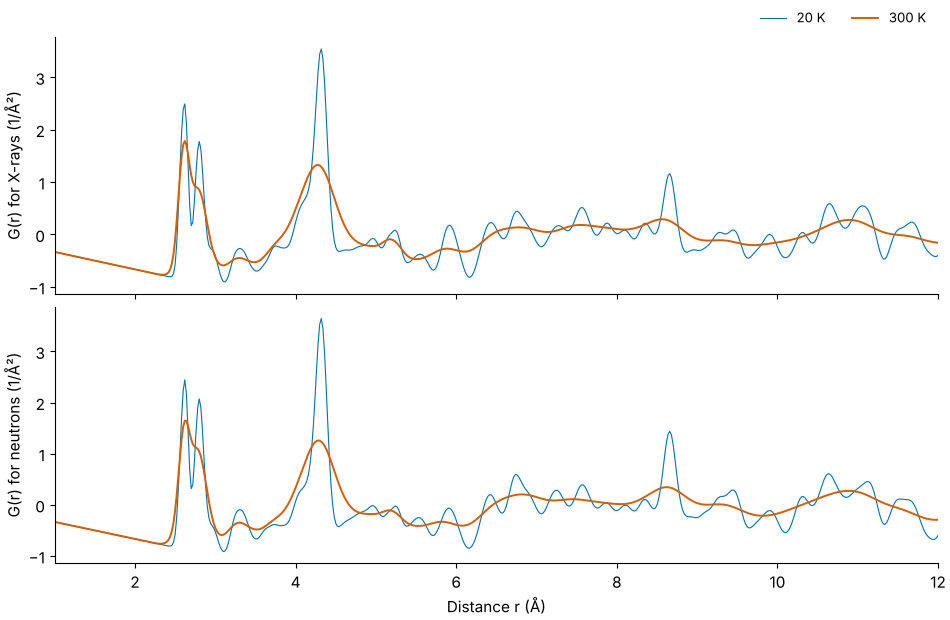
The reduced pair distribution function of S34 at 20 and 300 K, weighted for X-rays and for neutrons. The peaks' widths come from harmonic vibration alone, with no instrument's blur.

#### Kinetic energies and isotopes

An atom's kinetic energy K is half of its share of every mode's energy, and its mean force constant is its mass times its mean square angular frequency. K exceeds the classical 3kT/2 by an amount that, when hot, goes as the force constant over the mass, so among one element's sites the stiffest draws the heavy isotopes most. Modes too soft to count elsewhere are given their classical energy here. For a nominal isotope one unit heavier than the element's mean mass m, whether or not it has one, ln β = (K/kT − 3/2)/(m + 1), to first order in the mass. For the first site below at 300 K that is (39.642/25.852 − 1.5)/(63.55 + 1) = 0.52×10⁻³. Between two phases at equilibrium the difference of their 1000 ln β is the vibrational part of the fractionation, per thousand. In the heaviest elements the nucleus's size matters more.

| Element | Atoms | Nearest neighbour (Å) | K at 20 K (meV) | K at 300 K | K at 600 K | Force constant (N/m) | 1000 ln β at 300 K | At 600 K |
| --- | --- | --- | --- | --- | --- | --- | --- | --- |
| Cu | 1 | 2.602 | 9.350 | 39.642 | 77.990 | 44 | 0.52 | 0.13 |
| Cu | 1 | 2.602 | 9.473 | 39.665 | 78.002 | 45 | 0.53 | 0.13 |
| Sr | 1 | 3.234 | 9.741 | 39.677 | 78.008 | 63 | 0.39 | 0.10 |
| Sr | 1 | 3.221 | 9.597 | 39.659 | 77.999 | 62 | 0.38 | 0.10 |
| I | 1 | 2.605 | 8.383 | 39.546 | 77.942 | 78 | 0.23 | 0.06 |
| I | 1 | 2.576 | 8.176 | 39.511 | 77.925 | 74 | 0.22 | 0.06 |
| I | 1 | 2.643 | 7.238 | 39.383 | 77.860 | 61 | 0.18 | 0.05 |
| I | 1 | 2.602 | 8.315 | 39.459 | 77.898 | 69 | 0.21 | 0.05 |
| I | 1 | 2.752 | 7.548 | 39.368 | 77.852 | 60 | 0.18 | 0.04 |
| I | 1 | 2.636 | 7.467 | 39.417 | 77.878 | 65 | 0.19 | 0.05 |
| I | 1 | 2.811 | 7.450 | 39.322 | 77.829 | 55 | 0.16 | 0.04 |
| I | 1 | 2.567 | 8.661 | 39.602 | 77.971 | 84 | 0.25 | 0.06 |
| I | 1 | 3.221 | 7.179 | 39.268 | 77.802 | 49 | 0.15 | 0.04 |
| I | 1 | 2.602 | 8.760 | 39.551 | 77.944 | 78 | 0.23 | 0.06 |
| I | 1 | 2.612 | 8.287 | 39.531 | 77.935 | 76 | 0.23 | 0.06 |
| I | 1 | 2.618 | 7.202 | 39.401 | 77.870 | 63 | 0.19 | 0.05 |
| I | 1 | 3.234 | 6.906 | 39.230 | 77.783 | 46 | 0.14 | 0.03 |
| I | 1 | 2.788 | 7.416 | 39.350 | 77.843 | 58 | 0.17 | 0.04 |
| I | 1 | 2.808 | 7.609 | 39.373 | 77.855 | 60 | 0.18 | 0.05 |
| I | 1 | 2.761 | 8.011 | 39.443 | 77.890 | 67 | 0.20 | 0.05 |
| I | 1 | 2.635 | 7.470 | 39.411 | 77.874 | 64 | 0.19 | 0.05 |
| I | 1 | 2.778 | 7.576 | 39.376 | 77.856 | 60 | 0.18 | 0.05 |
| I | 1 | 2.617 | 8.401 | 39.560 | 77.949 | 79 | 0.24 | 0.06 |
| I | 1 | 2.591 | 9.142 | 39.738 | 78.040 | 98 | 0.29 | 0.07 |
| I | 1 | 2.614 | 8.259 | 39.526 | 77.932 | 76 | 0.23 | 0.06 |
| I | 1 | 2.574 | 8.581 | 39.577 | 77.958 | 81 | 0.24 | 0.06 |
| I | 1 | 2.794 | 7.058 | 39.271 | 77.803 | 50 | 0.15 | 0.04 |
| I | 1 | 2.561 | 8.327 | 39.574 | 77.957 | 81 | 0.24 | 0.06 |
| Au | 1 | 2.627 | 10.288 | 40.015 | 78.180 | 196 | 0.24 | 0.06 |
| Au | 1 | 2.574 | 6.859 | 39.408 | 77.874 | 100 | 0.12 | 0.03 |
| Au | 1 | 2.576 | 6.829 | 39.401 | 77.871 | 99 | 0.12 | 0.03 |
| Au | 1 | 2.561 | 6.679 | 39.414 | 77.877 | 101 | 0.12 | 0.03 |
| Hg | 1 | 2.752 | 6.234 | 39.219 | 77.778 | 71 | 0.08 | 0.02 |
| Hg | 1 | 2.618 | 6.327 | 39.387 | 77.864 | 98 | 0.12 | 0.03 |
| Hg | 1 | 2.751 | 6.310 | 39.224 | 77.780 | 71 | 0.09 | 0.02 |
| Hg | 1 | 2.635 | 6.236 | 39.359 | 77.850 | 94 | 0.11 | 0.03 |
| Hg | 1 | 2.808 | 6.306 | 39.209 | 77.772 | 69 | 0.08 | 0.02 |
| Hg | 1 | 2.761 | 6.406 | 39.247 | 77.792 | 75 | 0.09 | 0.02 |

### Limits

As a test, six supercells were drawn from the harmonic phonons' own distribution of displacements, with zero-point motion. This is the rms force that the harmonic constants miss in them, as a share of the whole, at the first of 100, 300 and 600 K where it passes 40%. A large share need not shift an element's mean frequency much.

| T (K) | All atoms of S34 | Cu | Sr | I | Au | Hg |
| --- | --- | --- | --- | --- | --- | --- |
| 300 | 38% | 53% | 31% | 37% | 33% | 45% |
| 600 | 51% | 60% | 42% | 50% | 44% | 63% |

The motion is harmonic, so the peaks are symmetric. These values have no error bar of their own. In S34 51% of the rms force at 600 K isn't harmonic, so its values at that temperature and above are rough. For Cu in S34 53% of the rms force isn't harmonic at 300 K, so that element's motion is rough from there. No separate long-range electric term is added to the phonons, so the splitting of longitudinal from transverse optical modes is missing at Γ and rough near it. Neutrons are strongly absorbed by natural Hg, and that absorption is left out.
